# Simulated properties of Fr5Hg, polymorph S6

Fr5Hg is treated as an alloy, with no charges. A structure search gave the polymorphs and their orderings their names. “The learned potential” is the interatomic potential of that search. PET-MAD and PET-OMat are open learned potentials, and are named wherever they're used. Our DFT code, like VASP, is a plane-wave DFT code. These logs supplement a report on the compound, whose other calculations supply the inputs that aren't derived here.

S22, an ordered state of polymorph S6, as partly relaxed in r²SCAN+rVV10 with no U, in fractional coordinates:
P1; a 5.283, b 10.058, c 42.619, α 94.9, β 90.5, γ 100.8
Fr 0.581 0.649 0.650
Fr 0.219 0.968 0.723
Fr 0.194 0.257 0.840
Fr 0.407 0.032 0.939
Fr 0.150 0.308 0.040
Fr 0.413 0.101 0.141
Fr 0.726 0.891 0.243
Fr 0.053 0.687 0.349
Fr 0.232 0.077 0.539
Fr 0.703 0.994 0.436
Fr 0.049 0.578 0.551
Fr 0.766 0.181 0.639
Fr 0.933 0.455 0.745
Fr 0.658 0.768 0.834
Fr 0.907 0.539 0.938
Fr 0.635 0.816 0.042
Fr 0.908 0.596 0.139
Fr 0.206 0.404 0.242
Fr 0.499 0.192 0.339
Fr 0.500 0.490 0.447
Hg 0.625 0.798 0.510
Hg 0.166 0.894 0.620
Hg 0.112 0.768 0.474
Hg 0.654 0.861 0.581
Fr has 0 to 11 neighbours at 3.76–5.19 Å; Hg has 6 to 9 neighbours at 3.05–4.39 Å (uncounted ones from 3.06).

A calculation below may use another cell or other axes, or relax the structure again.

## Charges and bonding of Fr5Hg in polymorph S6

It is one ordered structure, in space group P1.

Bader's analysis divides space at the surfaces across which the electron density has no gradient, so that each nucleus has a basin. The basins were found in the density of all electrons, rebuilt from the projector-augmented waves, with the weights of Yu and Trinkle in critic2. The smooth valence density was then added up in them, since a grid can't resolve the cusps at the nuclei.

The cell has 24 atoms, and these vectors in Å, which fix the axes x, y and z and all fractional coordinates: a₁ = (5.2830, 0.0000, 0.0000); a₂ = (-1.8769, 9.8808, 0.0000); a₃ = (-0.3550, -3.7929, 42.4479). The density is that of r²SCAN+rVV10 in VASP at 600 eV, on a 7×4×1 mesh of k-points, and is tabulated on a grid of 80×144×640 points.

```
       N       E                     dE             d eps       ncg     rms          rms(c)
DAV:   1    -0.143612900176E+04   -0.14361E+04   -0.10628E+01  5456   0.961E+00    0.208E+01
DAV:   2    -0.143495362356E+04    0.11754E+01   -0.63932E+00  6760   0.453E+00    0.547E+00
DAV:   3    -0.143498445944E+04   -0.30836E-01   -0.35145E-01  6616   0.162E+00    0.398E+00
DAV:   4    -0.143497578413E+04    0.86753E-02   -0.81406E-02  7912   0.758E-01    0.241E+00
DAV:   5    -0.143497758673E+04   -0.18026E-02   -0.49819E-02  6528   0.425E-01    0.539E-01
DAV:   6    -0.143498009001E+04   -0.25033E-02   -0.11564E-02  6656   0.250E-01    0.256E-01
DAV:   7    -0.143498055545E+04   -0.46544E-03   -0.13895E-03  7768   0.104E-01    0.176E-01
DAV:   8    -0.143498087541E+04   -0.31996E-03   -0.41776E-04  5048   0.601E-02    0.874E-02
DAV:   9    -0.143498105837E+04   -0.18296E-03   -0.34143E-04  4992   0.523E-02    0.444E-02
DAV:  10    -0.143498109592E+04   -0.37550E-04   -0.63941E-05  4760   0.252E-02    0.386E-02
DAV:  11    -0.143498111293E+04   -0.17007E-04   -0.16478E-05  3480   0.139E-02    0.223E-02
DAV:  12    -0.143498113264E+04   -0.19717E-04   -0.41084E-05  4128   0.194E-02    0.133E-02
DAV:  13    -0.143498113534E+04   -0.26971E-05   -0.53384E-06  3264   0.102E-02
   1 F= -.14349811E+04 E0= -.14349262E+04  d E =-.109782E+00
```

This is critic2's table, with the atoms in order of atomic number. Volumes are in bohr³, each of 0.14818 Å³. The last column has the valence electrons in each basin, and the columns cp, ncp and mult, which label the sites, aren't used. Nor are Pop and Lap, the sums of the whole density and its Laplacian, which the cusps spoil.

```
* Integrated atomic properties
# Integrable properties 1 to 4
# Id   cp   ncp   Name  Z   mult     Volume            Pop             Lap          electrons
  1    1    1      Hg   80  --   2.72189502E+02  8.52166062E+01  1.17186604E+00  2.04860700E+01
  2    2    2      Hg   80  --   3.31968385E+02  8.02274862E+01 -1.48420513E-01  2.06250503E+01
  3    3    3      Hg   80  --   3.41506306E+02  7.69262822E+01 -4.60322707E-01  2.06091367E+01
  4    4    4      Hg   80  --   2.70328656E+02  8.26628126E+01 -4.35667561E-01  2.04862158E+01
  5    5    5      Fr   87  --   5.35689456E+02  8.00411154E+01 -1.69230174E-01  8.69869773E+00
  6    6    6      Fr   87  --   6.98389409E+02  8.07580801E+01 -5.45640177E-01  8.92551278E+00
  7    7    7      Fr   87  --   7.50702696E+02  8.05890959E+01  6.25908796E-02  8.98419225E+00
  8    8    8      Fr   87  --   7.54680524E+02  8.10244914E+01  3.32043138E-02  8.99590947E+00
  9    9    9      Fr   87  --   7.54777498E+02  8.13948012E+01  2.88774346E-02  8.99973712E+00
  10   10   10     Fr   87  --   7.65272362E+02  8.05323195E+01 -7.40594703E-02  9.01908812E+00
  11   11   11     Fr   87  --   7.54151244E+02  8.46406582E+01  5.28422552E-01  8.98088818E+00
  12   12   12     Fr   87  --   7.47719374E+02  8.79831591E+01 -7.26634575E-01  8.98638181E+00
  13   13   13     Fr   87  --   4.98154241E+02  8.36273573E+01  7.93371127E-01  8.56979126E+00
  14   14   14     Fr   87  --   5.65098118E+02  9.15574648E+01 -6.27061879E-02  8.68548743E+00
  15   15   15     Fr   87  --   4.98107491E+02  8.18940948E+01  9.17103269E-02  8.57459145E+00
  16   16   16     Fr   87  --   5.54323796E+02  8.71016950E+01  3.47838687E-01  8.70959278E+00
  17   17   17     Fr   87  --   7.36689221E+02  8.11927193E+01  1.56490875E-02  9.01156870E+00
  18   18   18     Fr   87  --   7.51921787E+02  8.13317771E+01  7.15964726E-02  8.96903327E+00
  19   19   19     Fr   87  --   7.72122506E+02  7.99855244E+01  9.47917708E-02  9.00968618E+00
  20   20   20     Fr   87  --   7.52521070E+02  8.04624040E+01 -3.52590665E-02  8.99962854E+00
  21   21   21     Fr   87  --   7.51141027E+02  8.72248831E+01 -1.96316383E-02  8.99677989E+00
  22   22   22     Fr   87  --   7.48159629E+02  8.01324062E+01  2.16476548E-03  8.98015227E+00
  23   23   23     Fr   87  --   7.59013265E+02  8.56404915E+01  5.98347539E-02  9.01090177E+00
  24   24   24     Fr   87  --   5.88457754E+02  8.24125902E+01 -6.24346146E-01  8.68590662E+00
------------------------------------------------------------------------------------------------
  Sum                            1.49530853E+04  1.98456032E+03  7.73492381E-13  2.60000000E+02
```

critic2 took 24.2 s, reading the grids included, with 16 threads (AMD EPYC).

The basins hold 260.000 of the cell's 260 valence electrons, and fill 2215.82 of its 2215.82 Å³. An atom's charge is the valence count that the calculation gives it, less the electrons N in its basin. Its radius is that of a sphere of the basin's volume.

| Site | Atoms | Fractional position | Valence | N | Charge (e) | Volume (Å³) | Radius (Å) |
| --- | --- | --- | --- | --- | --- | --- | --- |
| Fr1 | 1 | 0.581 0.649 0.650 | 9 | 8.699 | +0.301 | 79.38 | 2.67 |
| Fr2 | 1 | 0.219 0.968 0.723 | 9 | 8.925 | +0.075 | 103.49 | 2.91 |
| Fr3 | 1 | 0.194 0.257 0.840 | 9 | 8.984 | +0.016 | 111.24 | 2.98 |
| Fr4 | 1 | 0.407 0.032 0.939 | 9 | 8.996 | +0.004 | 111.83 | 2.99 |
| Fr5 | 1 | 0.150 0.308 0.040 | 9 | 9.000 | 0.000 | 111.85 | 2.99 |
| Fr6 | 1 | 0.413 0.101 0.141 | 9 | 9.019 | -0.019 | 113.40 | 3.00 |
| Fr7 | 1 | 0.726 0.891 0.243 | 9 | 8.981 | +0.019 | 111.75 | 2.99 |
| Fr8 | 1 | 0.053 0.687 0.349 | 9 | 8.986 | +0.014 | 110.80 | 2.98 |
| Fr9 | 1 | 0.232 0.077 0.539 | 9 | 8.570 | +0.430 | 73.82 | 2.60 |
| Fr10 | 1 | 0.703 0.994 0.436 | 9 | 8.685 | +0.315 | 83.74 | 2.71 |
| Fr11 | 1 | 0.049 0.578 0.551 | 9 | 8.575 | +0.425 | 73.81 | 2.60 |
| Fr12 | 1 | 0.766 0.181 0.639 | 9 | 8.710 | +0.290 | 82.14 | 2.70 |
| Fr13 | 1 | 0.933 0.455 0.745 | 9 | 9.012 | -0.012 | 109.17 | 2.96 |
| Fr14 | 1 | 0.658 0.768 0.834 | 9 | 8.969 | +0.031 | 111.42 | 2.99 |
| Fr15 | 1 | 0.907 0.539 0.938 | 9 | 9.010 | -0.010 | 114.42 | 3.01 |
| Fr16 | 1 | 0.635 0.816 0.042 | 9 | 9.000 | 0.000 | 111.51 | 2.99 |
| Fr17 | 1 | 0.908 0.596 0.139 | 9 | 8.997 | +0.003 | 111.31 | 2.98 |
| Fr18 | 1 | 0.206 0.404 0.242 | 9 | 8.980 | +0.020 | 110.87 | 2.98 |
| Fr19 | 1 | 0.499 0.192 0.339 | 9 | 9.011 | -0.011 | 112.47 | 2.99 |
| Fr20 | 1 | 0.500 0.490 0.447 | 9 | 8.686 | +0.314 | 87.20 | 2.75 |
| Hg1 | 1 | 0.625 0.798 0.510 | 20 | 20.486 | -0.486 | 40.33 | 2.13 |
| Hg2 | 1 | 0.166 0.894 0.620 | 20 | 20.625 | -0.625 | 49.19 | 2.27 |
| Hg3 | 1 | 0.112 0.768 0.474 | 20 | 20.609 | -0.609 | 50.61 | 2.29 |
| Hg4 | 1 | 0.654 0.861 0.581 | 20 | 20.486 | -0.486 | 40.06 | 2.12 |

For an error bar the charges were found again in r²SCAN with lighter settings: 500 eV, a 5×3×1 mesh, a grid of 64×120×512 points and no rVV10.

```
* Integrated atomic properties
# Integrable properties 1 to 4
# Id   cp   ncp   Name  Z   mult     Volume            Pop             Lap          electrons
  1    1    1      Hg   80  --   2.71528023E+02  8.89697180E+01 -2.26486042E+00  2.04831091E+01
  2    2    2      Hg   80  --   3.31657305E+02  7.33949037E+01 -2.25675853E+00  2.06252861E+01
  3    3    3      Hg   80  --   3.41035354E+02  7.63168883E+01 -7.54754996E-01  2.06077443E+01
  4    4    4      Hg   80  --   2.69741291E+02  7.42288078E+01  1.11415412E+00  2.04837053E+01
  5    5    5      Fr   87  --   5.34408322E+02  9.90920773E+01  3.85335967E+00  8.69530462E+00
  6    6    6      Fr   87  --   7.06536301E+02  8.26315542E+01  8.83059989E-01  8.94196893E+00
  7    7    7      Fr   87  --   7.53424434E+02  8.05884546E+01  2.19237378E-01  8.99118661E+00
  8    8    8      Fr   87  --   7.51008437E+02  8.90992320E+01 -1.83110927E-01  8.98870218E+00
  9    9    9      Fr   87  --   7.60109097E+02  8.00003272E+01  1.36666373E-01  9.01095270E+00
  10   10   10     Fr   87  --   7.63342518E+02  8.04832875E+01  2.16780507E-01  9.01489833E+00
  11   11   11     Fr   87  --   7.49521000E+02  7.97030900E+01 -3.77960352E-01  8.97098696E+00
  12   12   12     Fr   87  --   7.53966758E+02  8.00884178E+01  1.88758599E-01  9.00050136E+00
  13   13   13     Fr   87  --   4.96316533E+02  8.97647546E+01  2.78249951E+00  8.56597311E+00
  14   14   14     Fr   87  --   5.62530922E+02  8.18791078E+01 -1.87798791E-01  8.67977078E+00
  15   15   15     Fr   87  --   4.96653821E+02  8.75831055E+01 -4.74248297E-01  8.57141264E+00
  16   16   16     Fr   87  --   5.56241016E+02  1.08551219E+02 -2.52077043E+00  8.71306048E+00
  17   17   17     Fr   87  --   7.35519592E+02  7.99253957E+01 -1.47195591E+00  9.01002044E+00
  18   18   18     Fr   87  --   7.45939290E+02  1.01485478E+02  1.44798100E+00  8.95702985E+00
  19   19   19     Fr   87  --   7.70822116E+02  8.04904925E+01 -3.75047479E-01  9.00713366E+00
  20   20   20     Fr   87  --   7.54689879E+02  8.29852998E+01 -1.90058544E-01  9.00359994E+00
  21   21   21     Fr   87  --   7.46984456E+02  7.97787256E+01 -2.71065380E-01  8.98865740E+00
  22   22   22     Fr   87  --   7.50984268E+02  7.98539315E+01  1.93779190E-01  8.98676491E+00
  23   23   23     Fr   87  --   7.62102844E+02  8.98633257E+01  7.57552534E-03  9.01764427E+00
  24   24   24     Fr   87  --   5.88021744E+02  8.42395944E+01  2.84538197E-01  8.68458610E+00
------------------------------------------------------------------------------------------------
  Sum                            1.49530853E+04  2.03099719E+03  2.81375478E-11  2.60000000E+02
```

critic2 took 13.8 s, reading the grids included, with 16 threads (Intel(R) Xeon(R) Processor @ 2.80GHz).

The error bar is the size of the change in each element's mean. It covers the settings, but neither the functional nor the choice of how to divide space.

| Element | First run (e) | Lighter settings (e) | ± |
| --- | --- | --- | --- |
| Fr | +0.110 | +0.110 | 0.000 |
| Hg | -0.552 | -0.550 | 0.002 |

Hirshfeld's rule divides space otherwise. It shares the density at each point among the atoms in proportion to their free, neutral densities, and usually gives smaller charges. Here it was applied to the smooth valence density of the first run.

```
* Integrated atomic properties
# Integrable properties 1 to 4
# Id   cp   ncp   Name  Z   mult     Volume            Pop             Lap          electrons
  1    1    1      Hg   80  --   2.17953839E+02  8.48215834E+01 -8.08384876E-01  2.00925924E+01
  2    2    2      Hg   80  --   2.41841284E+02  7.97176288E+01 -9.17769836E-01  2.01168931E+01
  3    3    3      Hg   80  --   2.42316737E+02  7.64296627E+01 -8.85995427E-01  2.01140798E+01
  4    4    4      Hg   80  --   2.18894487E+02  8.22660811E+01 -8.23749580E-01  2.00910029E+01
  5    5    5      Fr   87  --   5.80800469E+02  8.02952156E+01  4.63747063E-01  8.95206931E+00
  6    6    6      Fr   87  --   7.01132349E+02  8.08090818E+01  1.05345118E-01  8.97633144E+00
  7    7    7      Fr   87  --   7.55383066E+02  8.05982360E+01  1.72868307E-03  8.99332147E+00
  8    8    8      Fr   87  --   7.57020998E+02  8.10286116E+01  8.38906710E-04  9.00003845E+00
  9    9    9      Fr   87  --   7.54976184E+02  8.13951165E+01 -1.55655825E-04  9.00005044E+00
  10   10   10     Fr   87  --   7.55714644E+02  8.05154412E+01 -1.35161459E-03  9.00220491E+00
  11   11   11     Fr   87  --   7.63895024E+02  8.46586380E+01  2.54908225E-04  8.99886688E+00
  12   12   12     Fr   87  --   7.37118477E+02  8.79786599E+01  3.38499706E-02  8.98184050E+00
  13   13   13     Fr   87  --   5.54414132E+02  8.39968003E+01  7.46537151E-01  8.93770739E+00
  14   14   14     Fr   87  --   6.20400019E+02  9.18212706E+01  4.51832170E-01  8.94854436E+00
  15   15   15     Fr   87  --   5.53707376E+02  8.22577725E+01  7.33554246E-01  8.93674260E+00
  16   16   16     Fr   87  --   5.93468730E+02  8.73421724E+01  4.48601616E-01  8.94931445E+00
  17   17   17     Fr   87  --   7.19481064E+02  8.11626560E+01  5.23858662E-03  8.98147865E+00
  18   18   18     Fr   87  --   7.68184236E+02  8.13612368E+01  3.17111572E-04  8.99848902E+00
  19   19   19     Fr   87  --   7.66978026E+02  7.99769022E+01 -1.33891303E-03  9.00105792E+00
  20   20   20     Fr   87  --   7.53131340E+02  8.04632992E+01  2.41324693E-04  9.00052855E+00
  21   21   21     Fr   87  --   7.53172315E+02  8.72282451E+01  3.34084948E-04  9.00014982E+00
  22   22   22     Fr   87  --   7.57422184E+02  8.01493043E+01  1.41781210E-03  8.99705140E+00
  23   23   23     Fr   87  --   7.43317153E+02  8.56136236E+01  4.72073264E-03  8.98401300E+00
  24   24   24     Fr   87  --   6.42361186E+02  8.26730762E+01  4.40186418E-01  8.94563146E+00
------------------------------------------------------------------------------------------------
  Sum                            1.49530853E+04  1.98456032E+03 -4.28579949E-10  2.60000000E+02
```

critic2 took 40.5 s, reading the grids included, with 16 threads (AMD EPYC).

| Element | Valence | Mean N | Hirshfeld charge (e) | Bader charge (e) |
| --- | --- | --- | --- | --- |
| Fr | 9 | 8.979 | +0.021 | +0.110 |
| Hg | 20 | 20.104 | -0.104 | -0.552 |

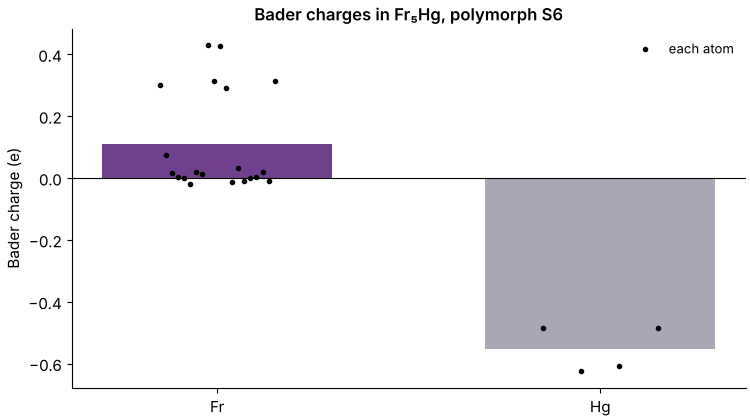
The Bader charge of each atom (dots) and each element's mean (bars).

Neighbours are pairs with no third atom in the sphere that they span, and within 1.2 times either atom's nearest distance, with each distance scaled by the two covalent radii. A contact with under a fifth of the density of the densest one between the same elements is left out, as is one whose line dips twice. Along each pair's straight line the density of all electrons was interpolated, and its least value found. That lies close to the bond critical point of an unbent bond. It is low where closed shells touch, and higher where electrons are shared. Its place divides the distance into two radii.

| Pair | Distance (Å) | In the cell | Least density (e/Å³) | First radius (Å) | Second radius (Å) |
| --- | --- | --- | --- | --- | --- |
| Hg1–Hg3 | 3.055 | 2 | 0.211 | 1.53 | 1.53 |
| Hg1–Hg4 | 3.063 | 1 | 0.209 | 1.53 | 1.53 |
| Hg2–Hg4 | 3.108 | 1 | 0.193 | 1.55 | 1.55 |
| Hg2–Hg4 | 3.131 | 1 | 0.185 | 1.57 | 1.57 |
| Fr1–Hg4 | 3.759 | 1 | 0.071 | 1.88 | 1.88 |
| Fr12–Hg4 | 3.817 | 1 | 0.066 | 1.91 | 1.91 |
| Fr10–Hg1 | 3.829 | 1 | 0.065 | 1.91 | 1.91 |
| Fr10–Hg3 | 3.846 | 1 | 0.063 | 1.92 | 1.92 |
| Fr20–Hg3 | 3.872 | 1 | 0.061 | 1.94 | 1.94 |
| Fr1–Hg2 | 3.877 | 1 | 0.060 | 1.94 | 1.94 |
| Fr1–Hg2 | 3.880 | 1 | 0.060 | 1.94 | 1.94 |
| Fr20–Hg1 | 3.880 | 1 | 0.060 | 1.94 | 1.94 |
| Fr12–Hg2 | 3.891 | 1 | 0.059 | 1.95 | 1.95 |
| Fr9–Hg4 | 3.915 | 1 | 0.056 | 1.96 | 1.96 |
| Fr12–Hg2 | 3.919 | 1 | 0.057 | 1.96 | 1.96 |
| Fr11–Hg3 | 3.922 | 1 | 0.054 | 1.96 | 1.96 |
| Fr11–Hg1 | 3.925 | 1 | 0.056 | 1.96 | 1.96 |
| Fr9–Hg1 | 3.926 | 1 | 0.056 | 1.96 | 1.96 |
| Fr11–Hg1 | 3.928 | 1 | 0.055 | 1.96 | 1.96 |
| Fr9–Hg4 | 3.940 | 1 | 0.054 | 1.97 | 1.97 |
| Fr10–Hg3 | 3.942 | 1 | 0.055 | 1.97 | 1.97 |
| Fr9–Hg3 | 3.950 | 1 | 0.052 | 1.98 | 1.98 |
| Fr20–Hg3 | 3.954 | 1 | 0.054 | 1.98 | 1.98 |
| Fr9–Hg1 | 3.964 | 1 | 0.053 | 1.98 | 1.98 |
| Fr11–Hg4 | 3.977 | 1 | 0.052 | 1.99 | 1.99 |
| Fr11–Hg4 | 3.993 | 1 | 0.051 | 2.00 | 2.00 |
| Fr9–Hg2 | 4.039 | 1 | 0.046 | 2.02 | 2.02 |
| Fr11–Hg2 | 4.111 | 1 | 0.042 | 2.06 | 2.06 |
| Fr2–Hg2 | 4.393 | 1 | 0.033 | 2.15 | 2.24 |

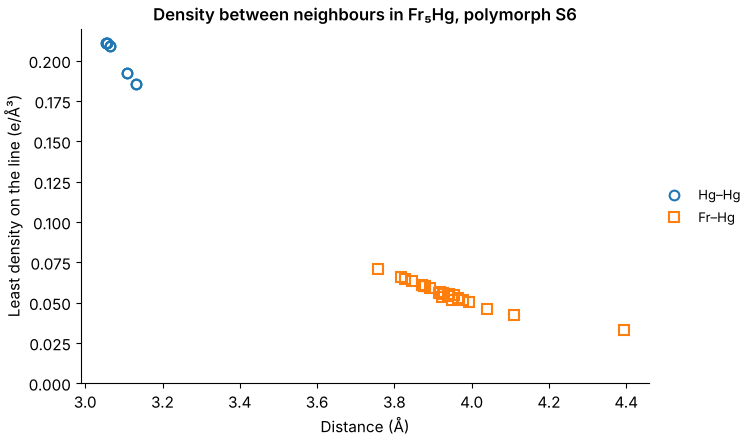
The least electron density on the straight line between each pair of neighbours, against their distance.

This is the density in e/Å³ along the densest contact of each pair of elements, against the share of the way from the first atom to the second.

| Share | Hg–Hg, 3.06 Å | Fr–Hg, 3.76 Å |
| --- | --- | --- |
| 0.15 | 16.8 | 8.88 |
| 0.20 | 6.81 | 2.53 |
| 0.25 | 2.71 | 1.12 |
| 0.30 | 1.17 | 0.564 |
| 0.35 | 0.586 | 0.284 |
| 0.40 | 0.341 | 0.147 |
| 0.45 | 0.24 | 0.0875 |
| 0.50 | 0.211 | 0.071 |
| 0.55 | 0.238 | 0.083 |
| 0.60 | 0.338 | 0.126 |
| 0.65 | 0.583 | 0.224 |
| 0.70 | 1.17 | 0.45 |
| 0.75 | 2.71 | 1.05 |
| 0.80 | 6.82 | 2.92 |
| 0.85 | 16.8 | 9.02 |

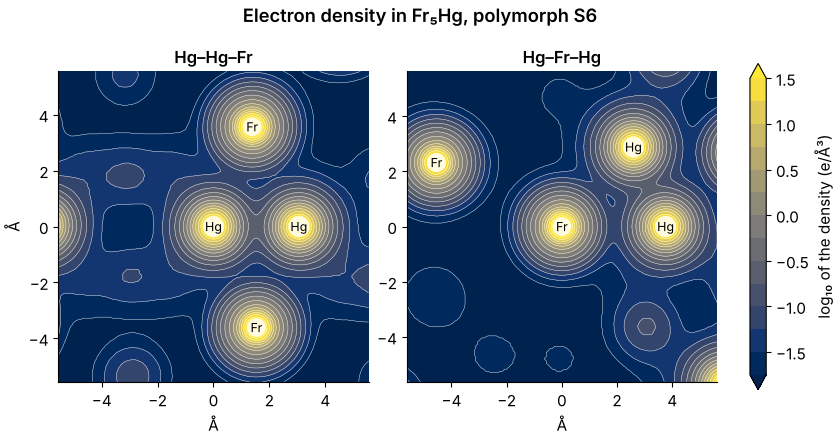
The density of all electrons in planes through Hg–Hg–Fr and Hg–Fr–Hg, with contours a quarter of a decade apart. Atoms within 0.35 Å of a plane are labelled.

The electron localisation function, ELF, is near 1 where electrons pair, 0.5 in a uniform gas, and near 0 between closed shells. It was found from the smooth valence orbitals on a grid of 32×60×256 points, so it is only qualitative near a nucleus, and means nothing inside the cores. These are its values along the same lines.

| Share | Hg–Hg | Fr–Hg |
| --- | --- | --- |
| 0.25 | 0.49 | 0.89 |
| 0.30 | 0.39 | 0.83 |
| 0.35 | 0.32 | 0.69 |
| 0.40 | 0.27 | 0.36 |
| 0.45 | 0.22 | 0.10 |
| 0.50 | 0.19 | 0.07 |
| 0.55 | 0.21 | 0.13 |
| 0.60 | 0.26 | 0.26 |
| 0.65 | 0.31 | 0.33 |
| 0.70 | 0.39 | 0.35 |
| 0.75 | 0.49 | 0.41 |

| Pair | Mean ELF where the density is least |
| --- | --- |
| Hg–Hg | 0.19 |
| Fr–Hg | 0.06 |

Its maxima above 0.6 that lie over 0.45 Å from every nucleus mark bonding pairs, lone pairs, or the closed outer shell of an anion or a cation. One this close to a heavy atom can lie inside its core. In a void with almost no density the function is unreliable. This is the highest beside each site.

| Nearest site | ELF | Fractional position | Distance (Å) | Next nearest | Its distance (Å) |
| --- | --- | --- | --- | --- | --- |
| Fr11 | 0.90 | 0.094 0.667 0.551 | 0.88 | Hg4 | 3.41 |
| Fr9 | 0.90 | 0.188 0.000 0.547 | 0.86 | Hg4 | 3.32 |
| Fr20 | 0.90 | 0.531 0.567 0.438 | 0.89 | Hg3 | 3.55 |
| Fr1 | 0.90 | 0.625 0.733 0.656 | 0.85 | Hg2 | 3.45 |
| Fr12 | 0.90 | 0.719 0.100 0.645 | 0.87 | Hg2 | 3.35 |
| Fr10 | 0.90 | 0.594 0.917 0.434 | 0.88 | Hg3 | 3.28 |
| Fr2 | 0.90 | 0.281 0.000 0.742 | 0.87 | Fr3 | 4.77 |
| Fr14 | 0.90 | 0.688 0.733 0.852 | 0.89 | Fr15 | 4.56 |
| Fr3 | 0.90 | 0.188 0.317 0.855 | 0.87 | Fr15 | 4.43 |
| Fr8 | 0.90 | 0.031 0.683 0.328 | 0.89 | Fr18 | 4.65 |
| Fr13 | 0.90 | 0.094 0.500 0.746 | 0.88 | Fr2 | 4.81 |
| Fr7 | 0.90 | 0.656 0.917 0.227 | 0.88 | Fr6 | 4.50 |
| Fr19 | 0.90 | 0.344 0.200 0.344 | 0.86 | Fr20 | 5.02 |
| Fr15 | 0.90 | 0.906 0.550 0.918 | 0.88 | Fr14 | 4.66 |
| Fr18 | 0.90 | 0.156 0.450 0.258 | 0.87 | Fr8 | 4.47 |
| Fr4 | 0.90 | 0.562 0.017 0.941 | 0.87 | Fr16 | 4.91 |
| Fr17 | 0.90 | 0.906 0.550 0.121 | 0.87 | Fr5 | 4.40 |
| Fr16 | 0.90 | 0.469 0.817 0.043 | 0.88 | Fr6 | 4.91 |
| Fr6 | 0.90 | 0.250 0.100 0.137 | 0.88 | Fr5 | 4.85 |
| Fr5 | 0.90 | 0.188 0.283 0.059 | 0.89 | Fr6 | 4.36 |

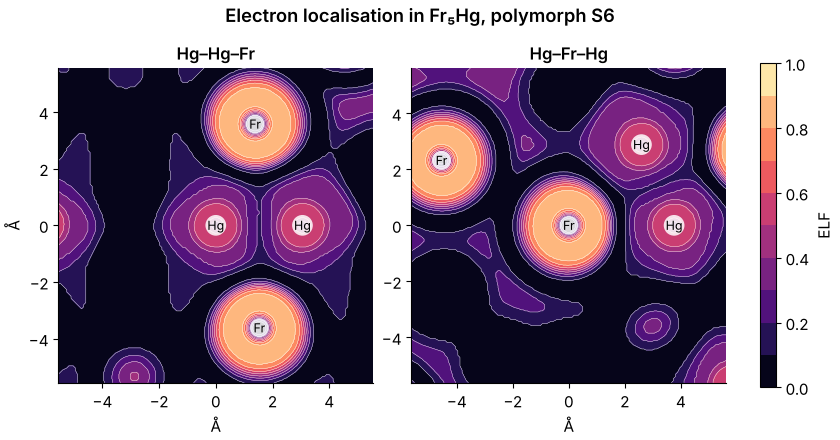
The electron localisation function of the valence electrons in planes through Hg–Hg–Fr and Hg–Fr–Hg. Atoms within 0.35 Å of a plane are labelled, and values inside their cores mean nothing. Any specks or ragged edges where the density is low are numerical noise.

VASP averages an electron's electrostatic energy in the smooth density over a small sphere round each nucleus. Between atoms of one element, a lower energy tends to bind the core electrons more tightly. It isn't a core level, which also feels exchange and correlation, and the true shape of the atom's own shells inside its sphere. So calculated core levels can split by more or less. These are VASP's values in eV, with the atoms in order of atomic number.

```
 average (electrostatic) potential at core
       1-100.3805       2-100.3420       3-100.3759       4-100.3761       5 -60.1375
       6 -60.3553       7 -60.4731       8 -60.4369       9 -60.4295      10 -60.4253
      11 -60.4334      12 -60.4121      13 -59.9204      14 -60.1452      15 -59.9339
      16 -60.1299      17 -60.4824      18 -60.4317      19 -60.4282      20 -60.4285
      21 -60.4311      22 -60.4467      23 -60.4839      24 -60.1258
```

| Site | Energy at the core (eV) | Below the element's mean (eV) | Madelung potential of the Bader charges (V) |
| --- | --- | --- | --- |
| Fr1 | -60.138 | -0.19 | -3.11 |
| Fr2 | -60.355 | +0.03 | -0.38 |
| Fr3 | -60.473 | +0.15 | +0.85 |
| Fr4 | -60.437 | +0.11 | +0.91 |
| Fr5 | -60.429 | +0.10 | – |
| Fr6 | -60.425 | +0.10 | +0.84 |
| Fr7 | -60.433 | +0.11 | +0.64 |
| Fr8 | -60.412 | +0.09 | +0.15 |
| Fr9 | -59.920 | -0.40 | -5.34 |
| Fr10 | -60.145 | -0.18 | -3.03 |
| Fr11 | -59.934 | -0.39 | -5.27 |
| Fr12 | -60.130 | -0.19 | -3.09 |
| Fr13 | -60.482 | +0.16 | +0.67 |
| Fr14 | -60.432 | +0.11 | +0.78 |
| Fr15 | -60.428 | +0.10 | +0.95 |
| Fr16 | -60.428 | +0.10 | – |
| Fr17 | -60.431 | +0.11 | +0.77 |
| Fr18 | -60.447 | +0.12 | +0.64 |
| Fr19 | -60.484 | +0.16 | +0.59 |
| Fr20 | -60.126 | -0.20 | -3.05 |
| Hg1 | -100.380 | +0.01 | -1.88 |
| Hg2 | -100.342 | -0.03 | +0.02 |
| Hg3 | -100.376 | +0.01 | -0.02 |
| Hg4 | -100.376 | +0.01 | -1.92 |

The Madelung potentials are Ewald sums over point charges at the other nuclei. A higher one binds electrons more tightly, but it leaves out the atom's own charge and the shapes of its neighbours, so it need not follow small shifts. Their energy, E = ½ Σ qV, is -0.13 eV per atom with the Bader charges.

## Vibrations at the zone centre, in DFT: polymorph S6 of Fr5Hg

The state of this polymorph that was run is S22.

### The relaxed cell

Frequencies are curvatures of the energy at its minimum, and a low one moves a lot with a small error in the structure. So the cell and the atoms were relaxed again with the settings that give the forces: r²SCAN+rVV10 in our DFT code, with projector-augmented waves up to 500 eV and a mesh of 7×4×1 k-points through Γ. All the runs here are without spin polarisation or spin–orbit coupling, so what follows holds for the unpolarised crystal only. Our DFT code's steps follow, between which the energy can also shift slightly as the basis follows the cell. The aim was forces under 0.004 eV/Å and stresses under 0.01 GPa.

| Step | Energy above the lowest (meV/atom) | Largest force component (eV/Å) | Pressure (GPa) |
| --- | --- | --- | --- |
| 1 | 3.160 | 0.0444 | -0.028 |
| 2 | 2.955 | 0.0455 | -0.023 |
| 3 | 1.894 | 0.0342 | -0.008 |
| 4 | 1.133 | 0.0271 | 0.008 |
| 5 | 0.663 | 0.0364 | 0.004 |
| 6 | 0.417 | 0.0086 | 0.006 |
| 7 | 0.292 | 0.0161 | 0.000 |
| 8 | 0.196 | 0.0135 | -0.004 |
| 9 | 0.137 | 0.0059 | -0.005 |
| 10 | 0.083 | 0.0048 | -0.005 |
| 11 | 0.054 | 0.0083 | -0.001 |
| 12 | 0.035 | 0.0050 | 0.002 |
| 13 | 0.019 | 0.0016 | 0.003 |
| 14 | 0.013 | 0.0033 | 0.002 |
| 15 | 0.011 | 0.0044 | 0.001 |
| 16 | 0.010 | 0.0029 | 0.000 |
| 17 | 0.009 | 0.0009 | -0.001 |
| 18 | 0.008 | 0.0019 | -0.001 |
| 19 | 0.005 | 0.0028 | -0.001 |
| 20 | 0.001 | 0.0030 | 0.000 |
| 21 | 0.000 | 0.0013 | 0.001 |
| 22 | 0.059 | 0.0014 | 0.001 |

The volume went from 92.325 to 90.871 Å³ per atom. The total energy at rest is -14571.4762 eV per atom, which compares only with runs of the same build and settings. The space group is P1 and the point group 1. The primitive cell that it returned, averaged over that symmetry, has these vectors, as rows in Å. They fix the Cartesian axes x, y and z of every tensor below:

```
 5.3024  -0.1365   0.1110
-2.1390   9.9423   0.1116
 0.6334  -3.1398  41.5636
```

| Atom | Fractional coordinates in the primitive cell |
| --- | --- |
| Hg1 | 0.65491 0.79499 0.50491 |
| Hg2 | 0.15944 0.88591 0.61786 |
| Hg3 | 0.15324 0.76336 0.46559 |
| Hg4 | 0.65784 0.85423 0.57848 |
| Fr1 | 0.53430 0.63885 0.65007 |
| Fr2 | 0.17057 0.96272 0.71930 |
| Fr3 | 0.21615 0.24692 0.84087 |
| Fr4 | 0.47302 0.04849 0.94145 |
| Fr5 | 0.16244 0.32693 0.04164 |
| Fr6 | 0.42694 0.09176 0.14879 |
| Fr7 | 0.76135 0.87269 0.25530 |
| Fr8 | 0.14219 0.68649 0.36407 |
| Fr9 | 0.26922 0.06774 0.53422 |
| Fr10 | 0.77861 1.01035 0.43334 |
| Fr11 | 0.04352 0.58152 0.54921 |
| Fr12 | 0.78763 0.17352 0.63305 |
| Fr13 | 0.87986 0.43625 0.74502 |
| Fr14 | 0.55388 0.77802 0.82794 |
| Fr15 | 0.89388 0.56103 0.93452 |
| Fr16 | 0.66393 0.82671 0.04180 |
| Fr17 | 0.85224 0.60366 0.14210 |
| Fr18 | 0.10277 0.40364 0.24275 |
| Fr19 | 0.43535 0.21275 0.33846 |
| Fr20 | 0.52491 0.47569 0.45036 |

On the 7×4×1 k-mesh, r²SCAN+rVV10 gives this structure no gap. The levels are filled as a metal's, with a Gaussian smearing of 0.1 eV, and the frequencies can depend on both that width and the mesh. The response to an electric field wasn't calculated, as that is done here only for gaps above 0.3 eV.

### Displaced cells and force constants

Each atom that symmetry doesn't relate to an earlier one was moved by 0.015 Å, in as many directions as its site's symmetry needs, and in both senses unless symmetry turns one into the other. That takes 144 cells, where there would be 144 without symmetry. Our DFT code returned these energies in eV (at zero smearing) and forces along x, y and z in eV/Å, with the shifts in Å:

```
at rest; energy -349715.429182
Hg1 0.00023 -0.00002 0.00128
Hg2 0.00077 -0.00019 -0.00026
Hg3 -0.00016 -0.00009 -0.00137
Hg4 -0.00059 0.00008 0.00053
Fr1 0.00004 -0.00003 0.00007
Fr2 -0.00006 -0.00003 -0.00044
Fr3 0.00016 -0.00015 -0.00023
Fr4 -0.00024 -0.00001 -0.00003
Fr5 -0.00015 -0.00005 0.00002
Fr6 -0.00031 -0.00005 0.00009
Fr7 0.00012 0.00009 0.00015
Fr8 0.00011 0.00036 0.00050
Fr9 -0.00002 -0.00032 -0.00010
Fr10 -0.00024 -0.00005 0.00026
Fr11 0.00005 0.00030 -0.00028
Fr12 0.00004 0.00004 0.00002
Fr13 0.00005 0.00000 -0.00011
Fr14 0.00005 -0.00017 -0.00008
Fr15 0.00011 -0.00009 -0.00011
Fr16 -0.00007 -0.00005 -0.00004
Fr17 0.00036 -0.00008 -0.00002
Fr18 -0.00026 0.00014 0.00009
Fr19 -0.00014 0.00021 0.00006
Fr20 0.00016 0.00017 0.00000

Hg1 moved by 0.01499 -0.00039 0.00031; energy -349715.429000
Hg1 -0.02400 0.00066 0.00086
Hg2 0.00096 -0.00019 -0.00024
Hg3 0.01393 -0.00048 -0.00123
Hg4 0.00004 0.00006 0.00043
Fr1 0.00002 -0.00006 0.00005
Fr2 -0.00005 -0.00003 -0.00045
Fr3 0.00016 -0.00015 -0.00023
Fr4 -0.00024 0.00000 -0.00003
Fr5 -0.00015 -0.00005 0.00002
Fr6 -0.00031 -0.00005 0.00009
Fr7 0.00012 0.00009 0.00015
Fr8 0.00018 0.00036 0.00051
Fr9 0.00476 -0.00038 0.00003
Fr10 -0.00042 -0.00003 0.00022
Fr11 0.00488 0.00003 -0.00004
Fr12 0.00002 0.00006 0.00000
Fr13 0.00006 0.00000 -0.00010
Fr14 0.00004 -0.00017 -0.00008
Fr15 0.00011 -0.00009 -0.00012
Fr16 -0.00007 -0.00005 -0.00003
Fr17 0.00036 -0.00008 -0.00002
Fr18 -0.00026 0.00014 0.00009
Fr19 -0.00014 0.00020 0.00006
Fr20 0.00002 0.00019 0.00004

Hg1 moved by -0.01499 0.00039 -0.00031; energy -349715.429000
Hg1 0.02447 -0.00062 0.00229
Hg2 0.00059 -0.00024 -0.00026
Hg3 -0.01426 0.00027 -0.00228
Hg4 -0.00122 0.00007 0.00055
Fr1 0.00007 -0.00001 0.00008
Fr2 -0.00006 -0.00003 -0.00043
Fr3 0.00015 -0.00016 -0.00023
Fr4 -0.00024 -0.00001 -0.00003
Fr5 -0.00015 -0.00005 0.00002
Fr6 -0.00031 -0.00005 0.00009
Fr7 0.00012 0.00008 0.00015
Fr8 0.00003 0.00036 0.00050
Fr9 -0.00479 -0.00009 -0.00014
Fr10 -0.00007 -0.00009 0.00031
Fr11 -0.00477 0.00042 -0.00039
Fr12 0.00005 0.00002 0.00003
Fr13 0.00004 -0.00001 -0.00011
Fr14 0.00005 -0.00016 -0.00008
Fr15 0.00011 -0.00008 -0.00011
Fr16 -0.00007 -0.00005 -0.00004
Fr17 0.00036 -0.00008 -0.00002
Fr18 -0.00026 0.00014 0.00009
Fr19 -0.00014 0.00021 0.00006
Fr20 0.00031 0.00015 -0.00003

Hg1 moved by -0.00315 0.01466 0.00016; energy -349715.429011
Hg1 0.00543 -0.02036 0.00039
Hg2 0.00071 -0.00109 -0.00020
Hg3 -0.00334 0.00369 -0.00108
Hg4 -0.00073 0.00169 0.00189
Fr1 0.00005 -0.00001 0.00029
Fr2 -0.00006 -0.00007 -0.00043
Fr3 0.00015 -0.00016 -0.00025
Fr4 -0.00025 0.00000 -0.00002
Fr5 -0.00016 -0.00006 0.00003
Fr6 -0.00031 -0.00005 0.00009
Fr7 0.00012 0.00008 0.00014
Fr8 0.00009 0.00040 0.00047
Fr9 -0.00109 0.00459 0.00159
Fr10 0.00000 0.00267 -0.00375
Fr11 -0.00101 0.00392 -0.00271
Fr12 0.00003 0.00004 -0.00016
Fr13 0.00005 0.00005 -0.00010
Fr14 0.00005 -0.00016 -0.00006
Fr15 0.00011 -0.00008 -0.00012
Fr16 -0.00007 -0.00004 -0.00005
Fr17 0.00036 -0.00008 -0.00002
Fr18 -0.00026 0.00013 0.00008
Fr19 -0.00013 0.00014 0.00012
Fr20 0.00025 0.00476 0.00386

Hg1 moved by 0.00315 -0.01466 -0.00016; energy -349715.429037
Hg1 -0.00501 0.02037 0.00231
Hg2 0.00083 0.00070 -0.00028
Hg3 0.00306 -0.00385 -0.00172
Hg4 -0.00045 -0.00154 -0.00082
Fr1 0.00003 -0.00006 -0.00016
Fr2 -0.00005 0.00001 -0.00045
Fr3 0.00016 -0.00014 -0.00021
Fr4 -0.00024 -0.00001 -0.00004
Fr5 -0.00015 -0.00004 0.00001
Fr6 -0.00031 -0.00004 0.00010
Fr7 0.00012 0.00009 0.00016
Fr8 0.00012 0.00032 0.00053
Fr9 0.00099 -0.00509 -0.00172
Fr10 -0.00047 -0.00269 0.00415
Fr11 0.00118 -0.00341 0.00225
Fr12 0.00005 0.00004 0.00018
Fr13 0.00005 -0.00005 -0.00012
Fr14 0.00004 -0.00017 -0.00010
Fr15 0.00011 -0.00009 -0.00011
Fr16 -0.00007 -0.00006 -0.00002
Fr17 0.00036 -0.00008 -0.00002
Fr18 -0.00026 0.00015 0.00010
Fr19 -0.00014 0.00027 0.00001
Fr20 0.00006 -0.00462 -0.00402

Hg1 moved by 0.00023 -0.00113 0.01496; energy -349715.428995
Hg1 -0.00026 0.00076 -0.02755
Hg2 0.00079 0.00003 -0.00039
Hg3 0.00043 -0.00026 0.00439
Hg4 -0.00087 0.00123 0.01318
Fr1 0.00003 0.00012 0.00014
Fr2 -0.00005 -0.00003 -0.00051
Fr3 0.00015 -0.00015 -0.00023
Fr4 -0.00024 -0.00002 -0.00004
Fr5 -0.00015 -0.00005 0.00001
Fr6 -0.00031 -0.00004 0.00008
Fr7 0.00012 0.00006 0.00013
Fr8 0.00011 0.00032 0.00026
Fr9 0.00027 0.00200 0.00042
Fr10 -0.00052 -0.00474 0.00579
Fr11 0.00016 -0.00358 0.00170
Fr12 0.00004 -0.00003 0.00013
Fr13 0.00005 0.00001 -0.00009
Fr14 0.00005 -0.00017 -0.00008
Fr15 0.00011 -0.00008 -0.00011
Fr16 -0.00007 -0.00006 -0.00003
Fr17 0.00036 -0.00009 -0.00003
Fr18 -0.00025 0.00015 0.00013
Fr19 -0.00014 0.00027 -0.00003
Fr20 0.00021 0.00433 0.00274

Hg1 moved by -0.00023 0.00113 -0.01496; energy -349715.428945
Hg1 0.00078 -0.00097 0.02942
Hg2 0.00075 -0.00039 -0.00009
Hg3 -0.00081 0.00004 -0.00728
Hg4 -0.00034 -0.00093 -0.01105
Fr1 0.00006 -0.00019 0.00000
Fr2 -0.00006 -0.00003 -0.00038
Fr3 0.00016 -0.00016 -0.00024
Fr4 -0.00024 0.00000 -0.00002
Fr5 -0.00015 -0.00005 0.00003
Fr6 -0.00031 -0.00006 0.00010
Fr7 0.00012 0.00011 0.00018
Fr8 0.00010 0.00040 0.00074
Fr9 -0.00029 -0.00263 -0.00065
Fr10 0.00004 0.00484 -0.00546
Fr11 -0.00004 0.00410 -0.00226
Fr12 0.00003 0.00012 -0.00010
Fr13 0.00005 -0.00001 -0.00012
Fr14 0.00005 -0.00016 -0.00009
Fr15 0.00011 -0.00009 -0.00012
Fr16 -0.00007 -0.00005 -0.00004
Fr17 0.00036 -0.00007 -0.00001
Fr18 -0.00027 0.00013 0.00006
Fr19 -0.00013 0.00015 0.00016
Fr20 0.00011 -0.00410 -0.00276

Hg2 moved by 0.01499 -0.00039 0.00031; energy -349715.428987
Hg1 0.00042 -0.00002 0.00130
Hg2 -0.02344 0.00095 -0.00081
Hg3 -0.00042 -0.00009 -0.00142
Hg4 0.01337 -0.00030 0.00068
Fr1 0.00567 -0.00055 0.00039
Fr2 0.00001 -0.00004 -0.00043
Fr3 0.00016 -0.00015 -0.00023
Fr4 -0.00024 -0.00001 -0.00003
Fr5 -0.00015 -0.00005 0.00002
Fr6 -0.00031 -0.00004 0.00009
Fr7 0.00012 0.00009 0.00015
Fr8 0.00013 0.00036 0.00051
Fr9 -0.00028 -0.00033 -0.00009
Fr10 -0.00030 -0.00003 0.00027
Fr11 -0.00029 0.00033 -0.00028
Fr12 0.00535 -0.00020 0.00009
Fr13 0.00004 0.00000 -0.00011
Fr14 0.00005 -0.00017 -0.00008
Fr15 0.00011 -0.00008 -0.00012
Fr16 -0.00007 -0.00005 -0.00003
Fr17 0.00036 -0.00009 -0.00002
Fr18 -0.00027 0.00014 0.00010
Fr19 -0.00014 0.00020 0.00006
Fr20 0.00013 0.00013 0.00000

Hg2 moved by -0.01499 0.00039 -0.00031; energy -349715.429013
Hg1 0.00005 -0.00004 0.00127
Hg2 0.02499 -0.00127 0.00089
Hg3 0.00009 -0.00008 -0.00135
Hg4 -0.01456 0.00038 -0.00035
Fr1 -0.00559 0.00028 -0.00015
Fr2 -0.00012 -0.00002 -0.00047
Fr3 0.00016 -0.00016 -0.00023
Fr4 -0.00024 0.00000 -0.00003
Fr5 -0.00015 -0.00005 0.00002
Fr6 -0.00031 -0.00005 0.00009
Fr7 0.00012 0.00008 0.00015
Fr8 0.00008 0.00036 0.00049
Fr9 0.00025 -0.00032 -0.00011
Fr10 -0.00019 -0.00007 0.00025
Fr11 0.00040 0.00028 -0.00027
Fr12 -0.00527 0.00050 0.00000
Fr13 0.00005 -0.00001 -0.00012
Fr14 0.00005 -0.00016 -0.00008
Fr15 0.00011 -0.00009 -0.00011
Fr16 -0.00007 -0.00005 -0.00004
Fr17 0.00036 -0.00008 -0.00002
Fr18 -0.00025 0.00014 0.00009
Fr19 -0.00014 0.00022 0.00007
Fr20 0.00019 0.00020 -0.00001

Hg2 moved by -0.00315 0.01466 0.00016; energy -349715.429060
Hg1 0.00017 -0.00092 0.00142
Hg2 0.00648 -0.01704 0.00029
Hg3 -0.00012 -0.00034 -0.00128
Hg4 -0.00375 0.00386 0.00063
Fr1 -0.00134 0.00498 -0.00225
Fr2 -0.00005 0.00071 -0.00034
Fr3 0.00016 -0.00014 -0.00020
Fr4 -0.00024 -0.00001 -0.00004
Fr5 -0.00015 -0.00004 0.00001
Fr6 -0.00031 -0.00005 0.00010
Fr7 0.00012 0.00009 0.00015
Fr8 0.00010 0.00036 0.00050
Fr9 0.00011 0.00089 -0.00121
Fr10 -0.00023 0.00004 0.00035
Fr11 0.00016 0.00209 0.00096
Fr12 -0.00137 0.00563 0.00116
Fr13 0.00004 -0.00023 -0.00003
Fr14 0.00005 -0.00017 -0.00012
Fr15 0.00011 -0.00009 -0.00012
Fr16 -0.00007 -0.00005 -0.00002
Fr17 0.00036 -0.00008 -0.00002
Fr18 -0.00026 0.00015 0.00010
Fr19 -0.00014 0.00020 0.00006
Fr20 0.00017 0.00017 -0.00008

Hg2 moved by 0.00315 -0.01466 -0.00016; energy -349715.429040
Hg1 0.00029 0.00088 0.00113
Hg2 -0.00498 0.01664 -0.00082
Hg3 -0.00021 0.00017 -0.00146
Hg4 0.00261 -0.00370 0.00041
Fr1 0.00151 -0.00521 0.00248
Fr2 -0.00006 -0.00078 -0.00054
Fr3 0.00016 -0.00016 -0.00027
Fr4 -0.00024 0.00000 -0.00003
Fr5 -0.00015 -0.00006 0.00003
Fr6 -0.00031 -0.00005 0.00009
Fr7 0.00012 0.00009 0.00014
Fr8 0.00012 0.00036 0.00051
Fr9 -0.00014 -0.00152 0.00096
Fr10 -0.00025 -0.00014 0.00017
Fr11 -0.00006 -0.00154 -0.00159
Fr12 0.00135 -0.00534 -0.00108
Fr13 0.00006 0.00023 -0.00019
Fr14 0.00004 -0.00017 -0.00004
Fr15 0.00011 -0.00009 -0.00011
Fr16 -0.00007 -0.00005 -0.00005
Fr17 0.00035 -0.00008 -0.00002
Fr18 -0.00026 0.00014 0.00009
Fr19 -0.00013 0.00021 0.00007
Fr20 0.00015 0.00016 0.00008

Hg2 moved by 0.00023 -0.00113 0.01496; energy -349715.429076
Hg1 0.00028 0.00011 0.00111
Hg2 -0.00018 0.00174 -0.01385
Hg3 -0.00021 -0.00002 -0.00081
Hg4 0.00001 0.00010 0.00631
Fr1 0.00034 -0.00251 0.00143
Fr2 -0.00007 -0.00005 0.00090
Fr3 0.00015 -0.00015 -0.00022
Fr4 -0.00024 0.00001 -0.00004
Fr5 -0.00015 -0.00006 0.00003
Fr6 -0.00031 -0.00006 0.00010
Fr7 0.00012 0.00009 0.00017
Fr8 0.00010 0.00037 0.00044
Fr9 -0.00013 -0.00204 0.00266
Fr10 -0.00023 0.00008 0.00021
Fr11 0.00003 0.00185 0.00146
Fr12 0.00023 0.00045 0.00058
Fr13 0.00005 0.00005 -0.00041
Fr14 0.00005 -0.00016 -0.00002
Fr15 0.00011 -0.00010 -0.00009
Fr16 -0.00008 -0.00004 -0.00004
Fr17 0.00036 -0.00007 -0.00001
Fr18 -0.00026 0.00013 0.00009
Fr19 -0.00014 0.00021 0.00006
Fr20 0.00016 0.00005 -0.00006

Hg2 moved by -0.00023 0.00113 -0.01496; energy -349715.429082
Hg1 0.00018 -0.00018 0.00145
Hg2 0.00177 -0.00208 0.01352
Hg3 -0.00012 -0.00017 -0.00192
Hg4 -0.00125 0.00005 -0.00538
Fr1 -0.00024 0.00239 -0.00131
Fr2 -0.00004 0.00000 -0.00164
Fr3 0.00016 -0.00015 -0.00024
Fr4 -0.00025 -0.00002 -0.00003
Fr5 -0.00016 -0.00004 0.00001
Fr6 -0.00031 -0.00004 0.00008
Fr7 0.00012 0.00008 0.00013
Fr8 0.00011 0.00035 0.00056
Fr9 0.00011 0.00150 -0.00300
Fr10 -0.00026 -0.00018 0.00030
Fr11 0.00008 -0.00132 -0.00207
Fr12 -0.00015 -0.00037 -0.00056
Fr13 0.00005 -0.00004 0.00019
Fr14 0.00004 -0.00017 -0.00014
Fr15 0.00011 -0.00007 -0.00013
Fr16 -0.00006 -0.00006 -0.00003
Fr17 0.00036 -0.00009 -0.00003
Fr18 -0.00026 0.00016 0.00010
Fr19 -0.00014 0.00020 0.00007
Fr20 0.00016 0.00028 0.00006

Hg3 moved by 0.01499 -0.00039 0.00031; energy -349715.429021
Hg1 0.01432 -0.00032 0.00214
Hg2 0.00051 -0.00017 -0.00026
Hg3 -0.02449 0.00100 -0.00253
Hg4 -0.00040 0.00008 0.00056
Fr1 -0.00001 -0.00001 0.00007
Fr2 -0.00003 -0.00003 -0.00044
Fr3 0.00015 -0.00016 -0.00023
Fr4 -0.00024 -0.00001 -0.00004
Fr5 -0.00015 -0.00005 0.00002
Fr6 -0.00031 -0.00004 0.00009
Fr7 0.00012 0.00008 0.00015
Fr8 0.00017 0.00035 0.00053
Fr9 -0.00036 -0.00030 -0.00011
Fr10 0.00539 -0.00039 0.00048
Fr11 -0.00021 0.00030 -0.00027
Fr12 0.00000 0.00000 0.00002
Fr13 0.00005 -0.00001 -0.00011
Fr14 0.00005 -0.00016 -0.00008
Fr15 0.00011 -0.00008 -0.00012
Fr16 -0.00007 -0.00005 -0.00003
Fr17 0.00036 -0.00009 -0.00002
Fr18 -0.00026 0.00015 0.00010
Fr19 -0.00014 0.00021 0.00007
Fr20 0.00546 -0.00030 0.00002

Hg3 moved by -0.01499 0.00039 -0.00031; energy -349715.428978
Hg1 -0.01386 0.00036 0.00114
Hg2 0.00103 -0.00019 -0.00020
Hg3 0.02416 -0.00126 -0.00084
Hg4 -0.00078 0.00007 0.00053
Fr1 0.00010 -0.00005 0.00006
Fr2 -0.00008 -0.00003 -0.00045
Fr3 0.00016 -0.00015 -0.00023
Fr4 -0.00024 0.00000 -0.00003
Fr5 -0.00015 -0.00005 0.00002
Fr6 -0.00031 -0.00005 0.00010
Fr7 0.00012 0.00009 0.00015
Fr8 0.00004 0.00037 0.00049
Fr9 0.00033 -0.00035 -0.00010
Fr10 -0.00587 0.00048 -0.00007
Fr11 0.00032 0.00031 -0.00029
Fr12 0.00007 0.00008 0.00001
Fr13 0.00005 0.00000 -0.00010
Fr14 0.00005 -0.00017 -0.00008
Fr15 0.00011 -0.00009 -0.00012
Fr16 -0.00007 -0.00005 -0.00004
Fr17 0.00036 -0.00008 -0.00002
Fr18 -0.00026 0.00014 0.00009
Fr19 -0.00013 0.00020 0.00006
Fr20 -0.00514 0.00042 -0.00007

Hg3 moved by -0.00315 0.01466 0.00016; energy -349715.429033
Hg1 -0.00300 0.00374 0.00145
Hg2 0.00081 -0.00044 -0.00025
Hg3 0.00564 -0.01693 -0.00074
Hg4 -0.00065 -0.00082 0.00063
Fr1 0.00005 0.00006 0.00016
Fr2 -0.00006 -0.00004 -0.00045
Fr3 0.00016 -0.00015 -0.00023
Fr4 -0.00024 -0.00001 -0.00003
Fr5 -0.00015 -0.00004 0.00001
Fr6 -0.00031 -0.00005 0.00008
Fr7 0.00012 0.00009 0.00011
Fr8 0.00012 0.00111 0.00059
Fr9 0.00010 0.00154 0.00121
Fr10 -0.00173 0.00513 -0.00216
Fr11 0.00017 0.00150 -0.00135
Fr12 0.00005 0.00004 -0.00006
Fr13 0.00005 0.00000 -0.00011
Fr14 0.00005 -0.00016 -0.00007
Fr15 0.00011 -0.00009 -0.00011
Fr16 -0.00007 -0.00005 -0.00002
Fr17 0.00036 -0.00008 -0.00003
Fr18 -0.00026 0.00015 0.00013
Fr19 -0.00015 -0.00003 0.00014
Fr20 -0.00116 0.00554 0.00109

Hg3 moved by 0.00315 -0.01466 -0.00016; energy -349715.429066
Hg1 0.00342 -0.00380 0.00116
Hg2 0.00073 0.00006 -0.00033
Hg3 -0.00592 0.01675 -0.00193
Hg4 -0.00053 0.00098 0.00040
Fr1 0.00003 -0.00013 -0.00002
Fr2 -0.00005 -0.00003 -0.00044
Fr3 0.00015 -0.00015 -0.00024
Fr4 -0.00025 0.00000 -0.00003
Fr5 -0.00015 -0.00006 0.00003
Fr6 -0.00031 -0.00005 0.00010
Fr7 0.00012 0.00009 0.00019
Fr8 0.00010 -0.00038 0.00041
Fr9 -0.00012 -0.00211 -0.00134
Fr10 0.00115 -0.00507 0.00258
Fr11 -0.00007 -0.00092 0.00083
Fr12 0.00003 0.00004 0.00010
Fr13 0.00005 0.00001 -0.00010
Fr14 0.00005 -0.00017 -0.00008
Fr15 0.00011 -0.00009 -0.00012
Fr16 -0.00007 -0.00005 -0.00005
Fr17 0.00035 -0.00008 -0.00001
Fr18 -0.00026 0.00013 0.00006
Fr19 -0.00013 0.00044 -0.00002
Fr20 0.00158 -0.00541 -0.00114

Hg3 moved by 0.00023 -0.00113 0.01496; energy -349715.429058
Hg1 0.00088 0.00001 0.00722
Hg2 0.00073 -0.00012 0.00029
Hg3 -0.00115 0.00180 -0.01515
Hg4 -0.00054 0.00023 0.00036
Fr1 0.00006 0.00010 0.00002
Fr2 -0.00006 -0.00002 -0.00050
Fr3 0.00016 -0.00017 -0.00024
Fr4 -0.00024 0.00000 -0.00002
Fr5 -0.00015 -0.00006 0.00003
Fr6 -0.00031 -0.00006 0.00011
Fr7 0.00012 0.00010 0.00022
Fr8 0.00009 0.00033 0.00167
Fr9 -0.00004 0.00130 0.00169
Fr10 0.00005 -0.00248 0.00164
Fr11 -0.00007 -0.00152 0.00262
Fr12 0.00004 -0.00008 -0.00004
Fr13 0.00005 0.00000 -0.00012
Fr14 0.00005 -0.00016 -0.00007
Fr15 0.00011 -0.00009 -0.00010
Fr16 -0.00008 -0.00004 -0.00004
Fr17 0.00036 -0.00007 -0.00002
Fr18 -0.00027 0.00014 0.00010
Fr19 -0.00013 0.00025 -0.00023
Fr20 0.00035 0.00058 0.00057

Hg3 moved by -0.00023 0.00113 -0.01496; energy -349715.429100
Hg1 -0.00035 -0.00004 -0.00449
Hg2 0.00082 -0.00027 -0.00085
Hg3 0.00078 -0.00201 0.01225
Hg4 -0.00065 -0.00007 0.00067
Fr1 0.00003 -0.00016 0.00011
Fr2 -0.00005 -0.00004 -0.00038
Fr3 0.00016 -0.00014 -0.00023
Fr4 -0.00025 -0.00001 -0.00004
Fr5 -0.00016 -0.00004 0.00001
Fr6 -0.00031 -0.00003 0.00007
Fr7 0.00012 0.00008 0.00009
Fr8 0.00012 0.00038 -0.00081
Fr9 0.00001 -0.00187 -0.00185
Fr10 -0.00055 0.00242 -0.00111
Fr11 0.00017 0.00202 -0.00305
Fr12 0.00004 0.00015 0.00008
Fr13 0.00005 -0.00001 -0.00009
Fr14 0.00005 -0.00017 -0.00010
Fr15 0.00011 -0.00008 -0.00013
Fr16 -0.00006 -0.00006 -0.00003
Fr17 0.00035 -0.00009 -0.00001
Fr18 -0.00026 0.00014 0.00008
Fr19 -0.00014 0.00016 0.00036
Fr20 -0.00003 -0.00024 -0.00057

Hg4 moved by 0.01499 -0.00039 0.00031; energy -349715.428996
Hg1 0.00086 -0.00004 0.00126
Hg2 0.01474 -0.00050 0.00063
Hg3 0.00002 -0.00009 -0.00133
Hg4 -0.02473 0.00070 -0.00049
Fr1 -0.00013 0.00000 0.00002
Fr2 0.00002 -0.00003 -0.00044
Fr3 0.00016 -0.00015 -0.00023
Fr4 -0.00024 -0.00001 -0.00003
Fr5 -0.00015 -0.00005 0.00002
Fr6 -0.00031 -0.00005 0.00009
Fr7 0.00012 0.00008 0.00015
Fr8 0.00012 0.00036 0.00049
Fr9 0.00482 -0.00044 0.00001
Fr10 -0.00027 -0.00007 0.00025
Fr11 0.00484 0.00007 -0.00024
Fr12 -0.00011 0.00005 0.00005
Fr13 0.00005 0.00000 -0.00011
Fr14 0.00005 -0.00016 -0.00008
Fr15 0.00011 -0.00009 -0.00011
Fr16 -0.00007 -0.00005 -0.00003
Fr17 0.00036 -0.00007 -0.00001
Fr18 -0.00026 0.00014 0.00009
Fr19 -0.00013 0.00021 0.00007
Fr20 0.00015 0.00018 -0.00002

Hg4 moved by -0.01499 0.00039 -0.00031; energy -349715.429006
Hg1 -0.00039 0.00000 0.00136
Hg2 -0.01319 0.00020 -0.00038
Hg3 -0.00035 -0.00009 -0.00143
Hg4 0.02354 -0.00061 0.00100
Fr1 0.00022 -0.00005 0.00010
Fr2 -0.00013 -0.00003 -0.00045
Fr3 0.00015 -0.00015 -0.00023
Fr4 -0.00024 -0.00001 -0.00003
Fr5 -0.00015 -0.00005 0.00002
Fr6 -0.00031 -0.00004 0.00009
Fr7 0.00012 0.00009 0.00015
Fr8 0.00010 0.00036 0.00051
Fr9 -0.00485 -0.00005 -0.00035
Fr10 -0.00022 -0.00003 0.00027
Fr11 -0.00474 0.00036 -0.00041
Fr12 0.00018 0.00001 -0.00003
Fr13 0.00005 0.00000 -0.00011
Fr14 0.00005 -0.00017 -0.00009
Fr15 0.00011 -0.00009 -0.00011
Fr16 -0.00007 -0.00005 -0.00003
Fr17 0.00036 -0.00009 -0.00002
Fr18 -0.00027 0.00014 0.00010
Fr19 -0.00015 0.00020 0.00006
Fr20 0.00018 0.00015 0.00001

Hg4 moved by -0.00315 0.01466 0.00016; energy -349715.429039
Hg1 0.00009 0.00157 0.00265
Hg2 -0.00243 0.00360 0.00002
Hg3 -0.00021 -0.00101 -0.00129
Hg4 0.00463 -0.02030 -0.00051
Fr1 0.00027 0.00260 -0.00380
Fr2 -0.00007 0.00001 -0.00047
Fr3 0.00016 -0.00016 -0.00024
Fr4 -0.00024 0.00000 -0.00003
Fr5 -0.00016 -0.00006 0.00003
Fr6 -0.00030 -0.00005 0.00009
Fr7 0.00012 0.00009 0.00016
Fr8 0.00010 0.00032 0.00051
Fr9 -0.00114 0.00340 -0.00264
Fr10 -0.00023 -0.00002 0.00048
Fr11 -0.00095 0.00508 0.00134
Fr12 0.00014 0.00482 0.00405
Fr13 0.00005 -0.00007 -0.00006
Fr14 0.00004 -0.00017 -0.00008
Fr15 0.00011 -0.00009 -0.00012
Fr16 -0.00007 -0.00004 -0.00005
Fr17 0.00035 -0.00008 -0.00002
Fr18 -0.00026 0.00013 0.00007
Fr19 -0.00014 0.00026 0.00008
Fr20 0.00015 0.00016 -0.00018

Hg4 moved by 0.00315 -0.01466 -0.00016; energy -349715.429009
Hg1 0.00037 -0.00164 -0.00007
Hg2 0.00392 -0.00398 -0.00059
Hg3 -0.00011 0.00082 -0.00139
Hg4 -0.00577 0.02042 0.00141
Fr1 -0.00020 -0.00274 0.00407
Fr2 -0.00004 -0.00007 -0.00040
Fr3 0.00016 -0.00014 -0.00022
Fr4 -0.00024 -0.00001 -0.00003
Fr5 -0.00015 -0.00004 0.00001
Fr6 -0.00031 -0.00005 0.00010
Fr7 0.00012 0.00008 0.00014
Fr8 0.00011 0.00040 0.00049
Fr9 0.00105 -0.00395 0.00234
Fr10 -0.00025 -0.00007 0.00004
Fr11 0.00113 -0.00463 -0.00197
Fr12 -0.00005 -0.00455 -0.00384
Fr13 0.00005 0.00006 -0.00016
Fr14 0.00005 -0.00016 -0.00008
Fr15 0.00011 -0.00008 -0.00011
Fr16 -0.00007 -0.00006 -0.00002
Fr17 0.00036 -0.00008 -0.00002
Fr18 -0.00026 0.00015 0.00011
Fr19 -0.00014 0.00016 0.00005
Fr20 0.00017 0.00017 0.00017

Hg4 moved by 0.00023 -0.00113 0.01496; energy -349715.428972
Hg1 -0.00002 0.00099 0.01290
Hg2 0.00143 -0.00032 0.00560
Hg3 -0.00014 0.00011 -0.00151
Hg4 -0.00116 0.00102 -0.02761
Fr1 -0.00024 -0.00491 0.00577
Fr2 -0.00005 -0.00007 -0.00068
Fr3 0.00017 -0.00015 -0.00019
Fr4 -0.00024 -0.00001 -0.00004
Fr5 -0.00015 -0.00005 0.00001
Fr6 -0.00031 -0.00004 0.00010
Fr7 0.00012 0.00009 0.00015
Fr8 0.00011 0.00036 0.00044
Fr9 0.00008 -0.00413 0.00188
Fr10 -0.00026 0.00011 0.00033
Fr11 0.00033 0.00261 0.00027
Fr12 0.00009 0.00430 0.00278
Fr13 0.00004 0.00006 -0.00020
Fr14 0.00004 -0.00019 -0.00010
Fr15 0.00011 -0.00008 -0.00013
Fr16 -0.00007 -0.00006 -0.00003
Fr17 0.00036 -0.00009 -0.00003
Fr18 -0.00026 0.00015 0.00010
Fr19 -0.00014 0.00021 0.00008
Fr20 0.00016 0.00009 0.00011

Hg4 moved by -0.00023 0.00113 -0.01496; energy -349715.428969
Hg1 0.00051 -0.00117 -0.01131
Hg2 0.00017 -0.00001 -0.00599
Hg3 -0.00019 -0.00032 -0.00126
Hg4 -0.00009 -0.00072 0.02930
Fr1 0.00032 0.00465 -0.00545
Fr2 -0.00006 0.00001 -0.00021
Fr3 0.00015 -0.00016 -0.00027
Fr4 -0.00024 0.00000 -0.00002
Fr5 -0.00015 -0.00005 0.00003
Fr6 -0.00031 -0.00005 0.00009
Fr7 0.00012 0.00009 0.00015
Fr8 0.00010 0.00036 0.00057
Fr9 -0.00012 0.00357 -0.00209
Fr10 -0.00023 -0.00021 0.00018
Fr11 -0.00023 -0.00203 -0.00079
Fr12 -0.00001 -0.00412 -0.00272
Fr13 0.00005 -0.00006 -0.00002
Fr14 0.00005 -0.00014 -0.00006
Fr15 0.00011 -0.00009 -0.00010
Fr16 -0.00007 -0.00005 -0.00004
Fr17 0.00036 -0.00007 -0.00001
Fr18 -0.00026 0.00014 0.00009
Fr19 -0.00013 0.00020 0.00005
Fr20 0.00016 0.00024 -0.00012

Fr1 moved by 0.01499 -0.00039 0.00031; energy -349715.429117
Hg1 0.00020 -0.00002 0.00124
Hg2 0.00640 -0.00051 -0.00002
Hg3 -0.00022 -0.00010 -0.00139
Hg4 -0.00076 0.00011 0.00053
Fr1 -0.00791 0.00057 -0.00026
Fr2 0.00096 -0.00010 -0.00045
Fr3 0.00015 -0.00015 -0.00023
Fr4 -0.00024 0.00000 -0.00003
Fr5 -0.00015 -0.00005 0.00002
Fr6 -0.00031 -0.00005 0.00009
Fr7 0.00012 0.00010 0.00014
Fr8 0.00011 0.00036 0.00050
Fr9 -0.00004 -0.00032 -0.00010
Fr10 -0.00023 -0.00006 0.00026
Fr11 0.00095 0.00028 -0.00025
Fr12 0.00026 -0.00010 0.00001
Fr13 0.00052 -0.00007 0.00001
Fr14 0.00004 -0.00017 -0.00008
Fr15 0.00011 -0.00009 -0.00011
Fr16 -0.00007 -0.00005 -0.00004
Fr17 0.00036 -0.00008 -0.00002
Fr18 -0.00026 0.00014 0.00009
Fr19 -0.00013 0.00021 0.00007
Fr20 0.00016 0.00016 -0.00001

Fr1 moved by -0.01499 0.00039 -0.00031; energy -349715.429128
Hg1 0.00025 -0.00004 0.00126
Hg2 -0.00486 0.00034 -0.00057
Hg3 -0.00010 -0.00009 -0.00139
Hg4 -0.00042 0.00002 0.00061
Fr1 0.00800 -0.00082 0.00045
Fr2 -0.00107 0.00006 -0.00042
Fr3 0.00016 -0.00015 -0.00023
Fr4 -0.00024 -0.00001 -0.00004
Fr5 -0.00015 -0.00005 0.00002
Fr6 -0.00031 -0.00005 0.00009
Fr7 0.00012 0.00008 0.00015
Fr8 0.00011 0.00036 0.00050
Fr9 0.00001 -0.00032 -0.00011
Fr10 -0.00025 -0.00004 0.00026
Fr11 -0.00085 0.00033 -0.00033
Fr12 -0.00018 0.00016 0.00001
Fr13 -0.00042 0.00007 -0.00022
Fr14 0.00006 -0.00017 -0.00008
Fr15 0.00011 -0.00008 -0.00012
Fr16 -0.00007 -0.00005 -0.00003
Fr17 0.00036 -0.00008 -0.00002
Fr18 -0.00026 0.00014 0.00009
Fr19 -0.00014 0.00021 0.00006
Fr20 0.00016 0.00016 0.00001

Fr1 moved by -0.00315 0.01466 0.00016; energy -349715.429091
Hg1 0.00022 -0.00001 0.00144
Hg2 -0.00069 0.00499 -0.00232
Hg3 -0.00013 -0.00001 -0.00126
Hg4 -0.00037 0.00278 -0.00389
Fr1 0.00201 -0.01236 0.00525
Fr2 -0.00035 0.00124 0.00136
Fr3 0.00015 -0.00018 -0.00022
Fr4 -0.00024 0.00000 -0.00003
Fr5 -0.00015 -0.00005 0.00002
Fr6 -0.00031 -0.00004 0.00010
Fr7 0.00012 0.00008 0.00015
Fr8 0.00010 0.00038 0.00049
Fr9 -0.00001 -0.00045 -0.00024
Fr10 -0.00025 -0.00001 0.00025
Fr11 -0.00017 -0.00043 -0.00003
Fr12 -0.00004 0.00355 0.00043
Fr13 -0.00010 0.00038 -0.00138
Fr14 0.00005 -0.00011 -0.00010
Fr15 0.00011 -0.00009 -0.00012
Fr16 -0.00007 -0.00005 -0.00003
Fr17 0.00036 -0.00009 -0.00002
Fr18 -0.00026 0.00015 0.00010
Fr19 -0.00014 0.00020 0.00006
Fr20 0.00017 0.00013 -0.00001

Fr1 moved by 0.00315 -0.01466 -0.00016; energy -349715.429089
Hg1 0.00024 -0.00005 0.00114
Hg2 0.00214 -0.00521 0.00171
Hg3 -0.00019 -0.00018 -0.00147
Hg4 -0.00081 -0.00257 0.00482
Fr1 -0.00185 0.01210 -0.00494
Fr2 0.00023 -0.00130 -0.00223
Fr3 0.00016 -0.00012 -0.00025
Fr4 -0.00025 -0.00001 -0.00004
Fr5 -0.00015 -0.00005 0.00003
Fr6 -0.00031 -0.00005 0.00009
Fr7 0.00012 0.00009 0.00015
Fr8 0.00011 0.00034 0.00051
Fr9 -0.00002 -0.00019 0.00003
Fr10 -0.00023 -0.00009 0.00026
Fr11 0.00028 0.00103 -0.00052
Fr12 0.00013 -0.00347 -0.00042
Fr13 0.00020 -0.00038 0.00118
Fr14 0.00004 -0.00022 -0.00006
Fr15 0.00011 -0.00009 -0.00011
Fr16 -0.00007 -0.00005 -0.00004
Fr17 0.00035 -0.00008 -0.00002
Fr18 -0.00026 0.00014 0.00009
Fr19 -0.00014 0.00021 0.00007
Fr20 0.00016 0.00020 0.00001

Fr1 moved by 0.00023 -0.00113 0.01496; energy -349715.429077
Hg1 0.00022 0.00019 0.00136
Hg2 0.00105 -0.00295 0.00109
Hg3 -0.00016 -0.00001 -0.00141
Hg4 -0.00086 -0.00415 0.00608
Fr1 -0.00007 0.00614 -0.01232
Fr2 -0.00004 0.00208 0.00090
Fr3 0.00016 -0.00013 -0.00035
Fr4 -0.00024 -0.00002 -0.00004
Fr5 -0.00015 -0.00005 0.00001
Fr6 -0.00031 -0.00005 0.00010
Fr7 0.00012 0.00009 0.00015
Fr8 0.00011 0.00035 0.00049
Fr9 0.00000 -0.00034 -0.00010
Fr10 -0.00024 -0.00006 0.00022
Fr11 0.00005 0.00045 0.00284
Fr12 0.00003 -0.00028 -0.00038
Fr13 0.00013 -0.00133 0.00176
Fr14 0.00005 -0.00017 -0.00031
Fr15 0.00011 -0.00008 -0.00010
Fr16 -0.00007 -0.00005 -0.00003
Fr17 0.00035 -0.00008 -0.00002
Fr18 -0.00026 0.00014 0.00009
Fr19 -0.00013 0.00020 0.00006
Fr20 0.00015 0.00012 -0.00010

Fr1 moved by -0.00023 0.00113 -0.01496; energy -349715.429095
Hg1 0.00023 -0.00026 0.00119
Hg2 0.00048 0.00262 -0.00164
Hg3 -0.00017 -0.00019 -0.00127
Hg4 -0.00030 0.00453 -0.00521
Fr1 0.00015 -0.00643 0.01263
Fr2 -0.00007 -0.00212 -0.00178
Fr3 0.00016 -0.00017 -0.00011
Fr4 -0.00024 0.00000 -0.00003
Fr5 -0.00015 -0.00005 0.00003
Fr6 -0.00031 -0.00005 0.00009
Fr7 0.00012 0.00008 0.00015
Fr8 0.00010 0.00037 0.00051
Fr9 -0.00003 -0.00030 -0.00010
Fr10 -0.00024 -0.00004 0.00029
Fr11 0.00005 0.00015 -0.00343
Fr12 0.00004 0.00037 0.00041
Fr13 -0.00003 0.00131 -0.00195
Fr14 0.00004 -0.00016 0.00015
Fr15 0.00011 -0.00009 -0.00013
Fr16 -0.00007 -0.00005 -0.00004
Fr17 0.00036 -0.00008 -0.00002
Fr18 -0.00026 0.00014 0.00009
Fr19 -0.00014 0.00021 0.00007
Fr20 0.00017 0.00021 0.00009

Fr2 moved by 0.01499 -0.00039 0.00031; energy -349715.429155
Hg1 0.00024 -0.00003 0.00127
Hg2 0.00084 -0.00019 -0.00021
Hg3 -0.00014 -0.00008 -0.00141
Hg4 -0.00052 0.00007 0.00055
Fr1 0.00106 -0.00011 0.00002
Fr2 -0.00264 0.00004 -0.00038
Fr3 0.00000 -0.00017 -0.00028
Fr4 -0.00024 0.00000 -0.00003
Fr5 -0.00015 -0.00005 0.00002
Fr6 -0.00031 -0.00005 0.00009
Fr7 0.00012 0.00008 0.00015
Fr8 0.00011 0.00036 0.00050
Fr9 0.00002 -0.00032 -0.00010
Fr10 -0.00024 -0.00006 0.00026
Fr11 0.00010 0.00030 -0.00028
Fr12 0.00093 0.00003 0.00001
Fr13 0.00029 0.00004 -0.00011
Fr14 0.00038 -0.00018 -0.00007
Fr15 0.00011 -0.00009 -0.00012
Fr16 -0.00007 -0.00005 -0.00004
Fr17 0.00036 -0.00008 -0.00002
Fr18 -0.00026 0.00014 0.00010
Fr19 -0.00014 0.00021 0.00006
Fr20 0.00016 0.00017 0.00000

Fr2 moved by -0.01499 0.00039 -0.00031; energy -349715.429171
Hg1 0.00022 -0.00003 0.00133
Hg2 0.00071 -0.00019 -0.00028
Hg3 -0.00019 -0.00009 -0.00135
Hg4 -0.00067 0.00009 0.00048
Fr1 -0.00097 0.00003 0.00010
Fr2 0.00253 -0.00011 -0.00049
Fr3 0.00031 -0.00014 -0.00018
Fr4 -0.00025 -0.00001 -0.00003
Fr5 -0.00015 -0.00005 0.00002
Fr6 -0.00031 -0.00005 0.00009
Fr7 0.00012 0.00009 0.00015
Fr8 0.00011 0.00036 0.00050
Fr9 -0.00005 -0.00032 -0.00011
Fr10 -0.00025 -0.00005 0.00025
Fr11 0.00001 0.00030 -0.00028
Fr12 -0.00086 0.00006 0.00001
Fr13 -0.00019 -0.00003 -0.00011
Fr14 -0.00029 -0.00016 -0.00008
Fr15 0.00011 -0.00008 -0.00011
Fr16 -0.00007 -0.00005 -0.00003
Fr17 0.00036 -0.00008 -0.00002
Fr18 -0.00026 0.00014 0.00009
Fr19 -0.00014 0.00021 0.00007
Fr20 0.00016 0.00016 -0.00001

Fr2 moved by -0.00315 0.01466 0.00016; energy -349715.429123
Hg1 0.00023 -0.00006 0.00128
Hg2 0.00077 0.00055 -0.00020
Hg3 -0.00017 -0.00009 -0.00136
Hg4 -0.00061 0.00012 0.00049
Fr1 -0.00026 0.00123 0.00222
Fr2 0.00042 -0.00600 -0.00092
Fr3 0.00017 -0.00007 0.00021
Fr4 -0.00025 0.00001 -0.00002
Fr5 -0.00015 -0.00005 0.00001
Fr6 -0.00031 -0.00004 0.00009
Fr7 0.00012 0.00009 0.00014
Fr8 0.00011 0.00036 0.00050
Fr9 -0.00002 -0.00035 -0.00004
Fr10 -0.00024 -0.00003 0.00025
Fr11 0.00004 0.00027 -0.00030
Fr12 -0.00011 0.00055 -0.00177
Fr13 0.00011 0.00329 0.00015
Fr14 -0.00002 -0.00006 -0.00074
Fr15 0.00011 -0.00010 -0.00010
Fr16 -0.00007 -0.00005 -0.00003
Fr17 0.00036 -0.00009 -0.00002
Fr18 -0.00026 0.00014 0.00010
Fr19 -0.00014 0.00021 0.00006
Fr20 0.00016 0.00017 -0.00001

Fr2 moved by 0.00315 -0.01466 -0.00016; energy -349715.429153
Hg1 0.00023 0.00001 0.00129
Hg2 0.00077 -0.00094 -0.00032
Hg3 -0.00016 -0.00008 -0.00137
Hg4 -0.00058 0.00004 0.00057
Fr1 0.00035 -0.00130 -0.00211
Fr2 -0.00053 0.00594 0.00004
Fr3 0.00015 -0.00023 -0.00068
Fr4 -0.00024 -0.00002 -0.00004
Fr5 -0.00015 -0.00005 0.00003
Fr6 -0.00031 -0.00005 0.00009
Fr7 0.00012 0.00009 0.00016
Fr8 0.00011 0.00036 0.00050
Fr9 -0.00001 -0.00029 -0.00017
Fr10 -0.00024 -0.00007 0.00026
Fr11 0.00006 0.00033 -0.00025
Fr12 0.00018 -0.00047 0.00179
Fr13 -0.00002 -0.00329 -0.00034
Fr14 0.00011 -0.00027 0.00059
Fr15 0.00011 -0.00007 -0.00013
Fr16 -0.00007 -0.00005 -0.00004
Fr17 0.00036 -0.00008 -0.00002
Fr18 -0.00026 0.00014 0.00009
Fr19 -0.00014 0.00021 0.00007
Fr20 0.00016 0.00016 0.00001

Fr2 moved by 0.00023 -0.00113 0.01496; energy -349715.429106
Hg1 0.00023 -0.00001 0.00121
Hg2 0.00077 -0.00019 0.00094
Hg3 -0.00016 -0.00007 -0.00143
Hg4 -0.00058 0.00004 0.00030
Fr1 0.00007 0.00167 0.00138
Fr2 0.00009 0.00006 -0.00674
Fr3 0.00011 0.00025 0.00050
Fr4 -0.00024 0.00000 -0.00013
Fr5 -0.00015 -0.00006 0.00002
Fr6 -0.00031 -0.00005 0.00010
Fr7 0.00012 0.00009 0.00015
Fr8 0.00011 0.00036 0.00051
Fr9 -0.00002 -0.00037 -0.00005
Fr10 -0.00025 -0.00006 0.00025
Fr11 0.00006 0.00041 -0.00026
Fr12 -0.00005 -0.00151 0.00222
Fr13 0.00004 0.00003 -0.00021
Fr14 0.00001 -0.00087 0.00129
Fr15 0.00011 -0.00009 -0.00014
Fr16 -0.00007 -0.00005 -0.00004
Fr17 0.00036 -0.00008 -0.00003
Fr18 -0.00026 0.00015 0.00009
Fr19 -0.00014 0.00021 0.00007
Fr20 0.00016 0.00014 -0.00001

Fr2 moved by -0.00023 0.00113 -0.01496; energy -349715.429164
Hg1 0.00024 -0.00004 0.00136
Hg2 0.00077 -0.00023 -0.00161
Hg3 -0.00017 -0.00008 -0.00130
Hg4 -0.00060 0.00011 0.00075
Fr1 0.00002 -0.00176 -0.00125
Fr2 -0.00020 -0.00010 0.00598
Fr3 0.00021 -0.00055 -0.00095
Fr4 -0.00024 -0.00001 0.00006
Fr5 -0.00015 -0.00004 0.00002
Fr6 -0.00031 -0.00005 0.00009
Fr7 0.00012 0.00009 0.00015
Fr8 0.00011 0.00036 0.00049
Fr9 -0.00001 -0.00027 -0.00015
Fr10 -0.00024 -0.00004 0.00027
Fr11 0.00005 0.00019 -0.00030
Fr12 0.00013 0.00162 -0.00221
Fr13 0.00006 -0.00004 -0.00001
Fr14 0.00008 0.00053 -0.00143
Fr15 0.00011 -0.00009 -0.00009
Fr16 -0.00007 -0.00006 -0.00003
Fr17 0.00036 -0.00008 -0.00001
Fr18 -0.00026 0.00014 0.00009
Fr19 -0.00014 0.00021 0.00006
Fr20 0.00016 0.00019 0.00001

Fr3 moved by 0.01499 -0.00039 0.00031; energy -349715.429176
Hg1 0.00023 -0.00003 0.00130
Hg2 0.00077 -0.00019 -0.00030
Hg3 -0.00017 -0.00009 -0.00134
Hg4 -0.00059 0.00009 0.00052
Fr1 0.00004 -0.00004 0.00007
Fr2 -0.00021 -0.00004 -0.00048
Fr3 -0.00122 -0.00003 -0.00057
Fr4 0.00006 -0.00017 0.00025
Fr5 -0.00016 -0.00005 0.00002
Fr6 -0.00031 -0.00005 0.00009
Fr7 0.00012 0.00009 0.00015
Fr8 0.00011 0.00036 0.00050
Fr9 -0.00002 -0.00032 -0.00010
Fr10 -0.00025 -0.00005 0.00026
Fr11 0.00005 0.00030 -0.00028
Fr12 0.00004 0.00004 0.00002
Fr13 0.00060 -0.00012 0.00009
Fr14 0.00036 0.00010 -0.00007
Fr15 0.00047 -0.00019 -0.00023
Fr16 -0.00007 -0.00006 -0.00003
Fr17 0.00036 -0.00008 -0.00002
Fr18 -0.00026 0.00014 0.00009
Fr19 -0.00014 0.00021 0.00006
Fr20 0.00016 0.00017 0.00000

Fr3 moved by -0.01499 0.00039 -0.00031; energy -349715.429168
Hg1 0.00023 -0.00002 0.00126
Hg2 0.00077 -0.00020 -0.00022
Hg3 -0.00016 -0.00009 -0.00141
Hg4 -0.00060 0.00007 0.00054
Fr1 0.00004 -0.00003 0.00006
Fr2 0.00010 -0.00002 -0.00040
Fr3 0.00153 -0.00027 0.00011
Fr4 -0.00055 0.00015 -0.00031
Fr5 -0.00015 -0.00005 0.00002
Fr6 -0.00031 -0.00005 0.00009
Fr7 0.00012 0.00009 0.00015
Fr8 0.00011 0.00036 0.00051
Fr9 -0.00001 -0.00032 -0.00010
Fr10 -0.00024 -0.00005 0.00027
Fr11 0.00005 0.00031 -0.00028
Fr12 0.00003 0.00004 0.00001
Fr13 -0.00050 0.00012 -0.00031
Fr14 -0.00027 -0.00045 -0.00009
Fr15 -0.00025 0.00002 0.00000
Fr16 -0.00007 -0.00005 -0.00004
Fr17 0.00036 -0.00008 -0.00002
Fr18 -0.00026 0.00014 0.00010
Fr19 -0.00014 0.00021 0.00007
Fr20 0.00016 0.00017 0.00000

Fr3 moved by -0.00315 0.01466 0.00016; energy -349715.429138
Hg1 0.00023 -0.00004 0.00127
Hg2 0.00077 -0.00018 -0.00026
Hg3 -0.00016 -0.00009 -0.00139
Hg4 -0.00059 0.00007 0.00055
Fr1 0.00004 -0.00006 0.00008
Fr2 -0.00004 0.00005 -0.00003
Fr3 0.00042 -0.00495 0.00056
Fr4 -0.00044 0.00029 -0.00122
Fr5 -0.00015 -0.00002 0.00001
Fr6 -0.00031 -0.00005 0.00010
Fr7 0.00012 0.00008 0.00015
Fr8 0.00011 0.00036 0.00051
Fr9 -0.00002 -0.00032 -0.00010
Fr10 -0.00025 -0.00005 0.00026
Fr11 0.00005 0.00030 -0.00028
Fr12 0.00004 0.00007 0.00001
Fr13 -0.00014 0.00026 -0.00148
Fr14 0.00035 0.00357 0.00013
Fr15 -0.00008 0.00034 0.00101
Fr16 -0.00008 -0.00008 -0.00003
Fr17 0.00036 -0.00007 -0.00003
Fr18 -0.00026 0.00015 0.00009
Fr19 -0.00014 0.00020 0.00006
Fr20 0.00016 0.00016 0.00000

Fr3 moved by 0.00315 -0.01466 -0.00016; energy -349715.429156
Hg1 0.00023 -0.00001 0.00128
Hg2 0.00077 -0.00021 -0.00030
Hg3 -0.00016 -0.00009 -0.00132
Hg4 -0.00059 0.00008 0.00053
Fr1 0.00005 0.00000 0.00005
Fr2 -0.00007 -0.00011 -0.00086
Fr3 -0.00011 0.00465 -0.00102
Fr4 -0.00004 -0.00030 0.00116
Fr5 -0.00016 -0.00008 0.00003
Fr6 -0.00031 -0.00004 0.00009
Fr7 0.00012 0.00009 0.00015
Fr8 0.00011 0.00036 0.00050
Fr9 -0.00002 -0.00031 -0.00010
Fr10 -0.00024 -0.00006 0.00026
Fr11 0.00006 0.00030 -0.00028
Fr12 0.00004 0.00001 0.00001
Fr13 0.00024 -0.00027 0.00126
Fr14 -0.00025 -0.00391 -0.00030
Fr15 0.00029 -0.00051 -0.00123
Fr16 -0.00006 -0.00002 -0.00004
Fr17 0.00036 -0.00009 -0.00001
Fr18 -0.00026 0.00013 0.00009
Fr19 -0.00013 0.00021 0.00006
Fr20 0.00016 0.00017 0.00000

Fr3 moved by 0.00023 -0.00113 0.01496; energy -349715.429140
Hg1 0.00023 -0.00004 0.00131
Hg2 0.00077 -0.00015 -0.00027
Hg3 -0.00016 -0.00009 -0.00135
Hg4 -0.00060 0.00007 0.00054
Fr1 0.00004 -0.00002 -0.00005
Fr2 -0.00011 0.00039 0.00027
Fr3 -0.00007 0.00103 -0.00533
Fr4 0.00000 -0.00123 0.00186
Fr5 -0.00015 -0.00006 -0.00017
Fr6 -0.00031 -0.00004 0.00009
Fr7 0.00012 0.00009 0.00014
Fr8 0.00011 0.00037 0.00051
Fr9 -0.00001 -0.00030 -0.00012
Fr10 -0.00024 -0.00005 0.00026
Fr11 0.00005 0.00029 -0.00027
Fr12 0.00005 0.00001 -0.00015
Fr13 0.00017 -0.00138 0.00205
Fr14 0.00006 -0.00031 -0.00037
Fr15 0.00001 0.00101 0.00103
Fr16 -0.00007 -0.00003 -0.00011
Fr17 0.00036 -0.00009 -0.00002
Fr18 -0.00026 0.00014 0.00009
Fr19 -0.00014 0.00020 0.00006
Fr20 0.00016 0.00017 0.00000

Fr3 moved by -0.00023 0.00113 -0.01496; energy -349715.429147
Hg1 0.00023 -0.00002 0.00124
Hg2 0.00076 -0.00020 -0.00033
Hg3 -0.00016 -0.00012 -0.00131
Hg4 -0.00058 0.00010 0.00053
Fr1 0.00004 -0.00005 0.00019
Fr2 0.00000 -0.00046 -0.00118
Fr3 0.00039 -0.00135 0.00486
Fr4 -0.00048 0.00119 -0.00190
Fr5 -0.00016 -0.00004 0.00021
Fr6 -0.00031 -0.00006 0.00010
Fr7 0.00012 0.00008 0.00016
Fr8 0.00011 0.00036 0.00050
Fr9 -0.00002 -0.00034 -0.00009
Fr10 -0.00024 -0.00005 0.00026
Fr11 0.00005 0.00031 -0.00028
Fr12 0.00003 0.00007 0.00018
Fr13 -0.00008 0.00140 -0.00229
Fr14 0.00004 -0.00002 0.00022
Fr15 0.00021 -0.00117 -0.00125
Fr16 -0.00007 -0.00007 0.00004
Fr17 0.00036 -0.00007 -0.00002
Fr18 -0.00026 0.00014 0.00009
Fr19 -0.00014 0.00021 0.00007
Fr20 0.00016 0.00016 -0.00001

Fr4 moved by 0.01499 -0.00039 0.00031; energy -349715.429172
Hg1 0.00023 -0.00003 0.00133
Hg2 0.00077 -0.00018 -0.00030
Hg3 -0.00016 -0.00009 -0.00132
Hg4 -0.00060 0.00007 0.00048
Fr1 0.00004 -0.00003 0.00007
Fr2 -0.00005 -0.00003 -0.00044
Fr3 0.00047 -0.00032 0.00006
Fr4 -0.00111 -0.00004 -0.00030
Fr5 0.00017 -0.00016 -0.00014
Fr6 -0.00031 -0.00004 0.00009
Fr7 0.00012 0.00009 0.00015
Fr8 0.00011 0.00036 0.00050
Fr9 -0.00002 -0.00032 -0.00011
Fr10 -0.00024 -0.00005 0.00025
Fr11 0.00006 0.00030 -0.00028
Fr12 0.00004 0.00004 0.00002
Fr13 0.00005 0.00000 -0.00010
Fr14 -0.00007 -0.00025 -0.00026
Fr15 0.00029 0.00051 -0.00011
Fr16 0.00010 -0.00024 0.00027
Fr17 0.00036 -0.00009 -0.00002
Fr18 -0.00026 0.00014 0.00009
Fr19 -0.00014 0.00021 0.00006
Fr20 0.00016 0.00017 -0.00001

Fr4 moved by -0.01499 0.00039 -0.00031; energy -349715.429180
Hg1 0.00023 -0.00001 0.00131
Hg2 0.00077 -0.00020 -0.00030
Hg3 -0.00017 -0.00008 -0.00133
Hg4 -0.00059 0.00008 0.00051
Fr1 0.00004 -0.00004 0.00006
Fr2 -0.00006 -0.00003 -0.00044
Fr3 -0.00015 0.00003 -0.00053
Fr4 0.00063 0.00003 0.00023
Fr5 -0.00047 0.00006 0.00019
Fr6 -0.00031 -0.00005 0.00009
Fr7 0.00012 0.00009 0.00015
Fr8 0.00011 0.00036 0.00050
Fr9 -0.00001 -0.00032 -0.00010
Fr10 -0.00024 -0.00005 0.00026
Fr11 0.00005 0.00030 -0.00028
Fr12 0.00004 0.00004 0.00002
Fr13 0.00004 0.00000 -0.00011
Fr14 0.00016 -0.00008 0.00010
Fr15 -0.00007 -0.00069 -0.00012
Fr16 -0.00024 0.00014 -0.00034
Fr17 0.00035 -0.00007 -0.00002
Fr18 -0.00026 0.00014 0.00009
Fr19 -0.00014 0.00021 0.00006
Fr20 0.00016 0.00016 0.00000

Fr4 moved by -0.00315 0.01466 0.00016; energy -349715.429156
Hg1 0.00024 -0.00002 0.00127
Hg2 0.00076 -0.00020 -0.00023
Hg3 -0.00017 -0.00009 -0.00137
Hg4 -0.00059 0.00008 0.00053
Fr1 0.00005 -0.00003 0.00006
Fr2 -0.00005 -0.00002 -0.00044
Fr3 -0.00003 0.00015 -0.00143
Fr4 -0.00024 -0.00496 0.00049
Fr5 -0.00035 0.00025 0.00105
Fr6 -0.00031 -0.00003 0.00010
Fr7 0.00012 0.00008 0.00015
Fr8 0.00011 0.00036 0.00050
Fr9 -0.00002 -0.00033 -0.00010
Fr10 -0.00024 -0.00006 0.00026
Fr11 0.00005 0.00030 -0.00028
Fr12 0.00004 0.00004 0.00002
Fr13 0.00004 -0.00004 -0.00008
Fr14 -0.00003 -0.00001 0.00061
Fr15 0.00076 0.00378 0.00000
Fr16 -0.00026 0.00032 -0.00123
Fr17 0.00035 -0.00011 -0.00002
Fr18 -0.00026 0.00015 0.00009
Fr19 -0.00014 0.00021 0.00007
Fr20 0.00016 0.00017 0.00000

Fr4 moved by 0.00315 -0.01466 -0.00016; energy -349715.429137
Hg1 0.00023 -0.00003 0.00129
Hg2 0.00078 -0.00019 -0.00026
Hg3 -0.00016 -0.00008 -0.00139
Hg4 -0.00059 0.00007 0.00054
Fr1 0.00004 -0.00004 0.00008
Fr2 -0.00006 -0.00005 -0.00045
Fr3 0.00034 -0.00045 0.00096
Fr4 -0.00025 0.00495 -0.00055
Fr5 0.00004 -0.00035 -0.00101
Fr6 -0.00031 -0.00007 0.00009
Fr7 0.00012 0.00009 0.00014
Fr8 0.00011 0.00037 0.00051
Fr9 -0.00001 -0.00032 -0.00010
Fr10 -0.00025 -0.00005 0.00026
Fr11 0.00005 0.00031 -0.00028
Fr12 0.00004 0.00004 0.00001
Fr13 0.00006 0.00004 -0.00014
Fr14 0.00012 -0.00032 -0.00077
Fr15 -0.00054 -0.00395 -0.00024
Fr16 0.00012 -0.00042 0.00117
Fr17 0.00036 -0.00005 -0.00002
Fr18 -0.00026 0.00014 0.00010
Fr19 -0.00014 0.00020 0.00006
Fr20 0.00016 0.00016 0.00000

Fr4 moved by 0.00023 -0.00113 0.01496; energy -349715.429144
Hg1 0.00023 -0.00002 0.00127
Hg2 0.00077 -0.00019 -0.00029
Hg3 -0.00017 -0.00009 -0.00134
Hg4 -0.00060 0.00008 0.00052
Fr1 0.00005 -0.00003 0.00006
Fr2 -0.00005 -0.00002 -0.00054
Fr3 0.00038 -0.00135 0.00164
Fr4 -0.00038 0.00093 -0.00533
Fr5 -0.00030 0.00097 0.00138
Fr6 -0.00031 -0.00005 -0.00008
Fr7 0.00012 0.00010 0.00015
Fr8 0.00011 0.00036 0.00049
Fr9 -0.00001 -0.00032 -0.00009
Fr10 -0.00024 -0.00005 0.00026
Fr11 0.00005 0.00030 -0.00028
Fr12 0.00003 0.00004 0.00002
Fr13 0.00006 0.00002 -0.00020
Fr14 -0.00014 0.00050 0.00100
Fr15 0.00009 -0.00031 -0.00039
Fr16 0.00019 -0.00129 0.00168
Fr17 0.00036 -0.00007 -0.00009
Fr18 -0.00026 0.00013 0.00009
Fr19 -0.00014 0.00021 0.00007
Fr20 0.00016 0.00016 0.00000

Fr4 moved by -0.00023 0.00113 -0.01496; energy -349715.429140
Hg1 0.00023 -0.00003 0.00127
Hg2 0.00077 -0.00020 -0.00021
Hg3 -0.00016 -0.00008 -0.00142
Hg4 -0.00059 0.00007 0.00056
Fr1 0.00004 -0.00004 0.00007
Fr2 -0.00006 -0.00004 -0.00035
Fr3 -0.00007 0.00107 -0.00213
Fr4 -0.00010 -0.00095 0.00527
Fr5 -0.00001 -0.00105 -0.00132
Fr6 -0.00031 -0.00005 0.00026
Fr7 0.00012 0.00008 0.00015
Fr8 0.00011 0.00036 0.00052
Fr9 -0.00002 -0.00032 -0.00011
Fr10 -0.00025 -0.00005 0.00026
Fr11 0.00006 0.00030 -0.00028
Fr12 0.00004 0.00004 0.00001
Fr13 0.00004 -0.00002 -0.00002
Fr14 0.00024 -0.00085 -0.00118
Fr15 0.00013 0.00014 0.00017
Fr16 -0.00033 0.00117 -0.00172
Fr17 0.00035 -0.00009 0.00005
Fr18 -0.00026 0.00015 0.00010
Fr19 -0.00013 0.00021 0.00007
Fr20 0.00016 0.00017 0.00000

Fr5 moved by 0.01499 -0.00039 0.00031; energy -349715.429171
Hg1 0.00023 -0.00003 0.00127
Hg2 0.00077 -0.00020 -0.00025
Hg3 -0.00016 -0.00008 -0.00137
Hg4 -0.00059 0.00008 0.00053
Fr1 0.00004 -0.00003 0.00007
Fr2 -0.00005 -0.00003 -0.00044
Fr3 0.00015 -0.00015 -0.00023
Fr4 0.00008 -0.00012 -0.00019
Fr5 -0.00138 -0.00039 0.00009
Fr6 -0.00009 -0.00013 0.00021
Fr7 0.00012 0.00008 0.00015
Fr8 0.00011 0.00036 0.00050
Fr9 -0.00002 -0.00032 -0.00010
Fr10 -0.00024 -0.00005 0.00026
Fr11 0.00005 0.00030 -0.00028
Fr12 0.00004 0.00004 0.00001
Fr13 0.00005 0.00000 -0.00011
Fr14 0.00005 -0.00017 -0.00008
Fr15 0.00034 -0.00016 0.00000
Fr16 0.00007 0.00067 -0.00001
Fr17 0.00068 -0.00019 -0.00018
Fr18 -0.00027 0.00014 0.00009
Fr19 -0.00014 0.00021 0.00006
Fr20 0.00016 0.00016 0.00000

Fr5 moved by -0.01499 0.00039 -0.00031; energy -349715.429176
Hg1 0.00023 -0.00002 0.00126
Hg2 0.00077 -0.00020 -0.00022
Hg3 -0.00017 -0.00008 -0.00141
Hg4 -0.00059 0.00008 0.00056
Fr1 0.00004 -0.00003 0.00006
Fr2 -0.00006 -0.00003 -0.00044
Fr3 0.00016 -0.00015 -0.00023
Fr4 -0.00056 0.00010 0.00013
Fr5 0.00107 0.00029 -0.00005
Fr6 -0.00053 0.00003 -0.00002
Fr7 0.00012 0.00009 0.00015
Fr8 0.00011 0.00036 0.00051
Fr9 -0.00002 -0.00032 -0.00010
Fr10 -0.00024 -0.00005 0.00026
Fr11 0.00005 0.00030 -0.00028
Fr12 0.00004 0.00004 0.00001
Fr13 0.00005 0.00000 -0.00011
Fr14 0.00004 -0.00016 -0.00008
Fr15 -0.00012 -0.00001 -0.00023
Fr16 -0.00021 -0.00077 -0.00006
Fr17 0.00004 0.00003 0.00015
Fr18 -0.00026 0.00014 0.00009
Fr19 -0.00014 0.00021 0.00007
Fr20 0.00016 0.00017 0.00001

Fr5 moved by -0.00315 0.01466 0.00016; energy -349715.429147
Hg1 0.00023 -0.00003 0.00128
Hg2 0.00077 -0.00019 -0.00027
Hg3 -0.00016 -0.00008 -0.00139
Hg4 -0.00059 0.00007 0.00054
Fr1 0.00004 -0.00003 0.00006
Fr2 -0.00005 -0.00003 -0.00045
Fr3 0.00016 -0.00012 -0.00025
Fr4 -0.00043 0.00029 0.00103
Fr5 -0.00034 -0.00495 -0.00069
Fr6 -0.00041 0.00014 -0.00060
Fr7 0.00012 0.00007 0.00014
Fr8 0.00011 0.00036 0.00050
Fr9 -0.00001 -0.00032 -0.00010
Fr10 -0.00025 -0.00005 0.00026
Fr11 0.00005 0.00030 -0.00028
Fr12 0.00004 0.00004 0.00002
Fr13 0.00005 0.00000 -0.00010
Fr14 0.00005 -0.00018 -0.00009
Fr15 0.00001 0.00011 -0.00081
Fr16 0.00069 0.00385 0.00000
Fr17 0.00017 0.00021 0.00104
Fr18 -0.00026 0.00017 0.00008
Fr19 -0.00014 0.00021 0.00007
Fr20 0.00016 0.00017 0.00000

Fr5 moved by 0.00315 -0.01466 -0.00016; energy -349715.429147
Hg1 0.00023 -0.00003 0.00125
Hg2 0.00077 -0.00018 -0.00021
Hg3 -0.00016 -0.00011 -0.00139
Hg4 -0.00059 0.00010 0.00054
Fr1 0.00005 -0.00004 0.00007
Fr2 -0.00006 -0.00003 -0.00043
Fr3 0.00015 -0.00018 -0.00022
Fr4 -0.00005 -0.00031 -0.00110
Fr5 0.00003 0.00485 0.00073
Fr6 -0.00020 -0.00024 0.00079
Fr7 0.00012 0.00010 0.00016
Fr8 0.00010 0.00036 0.00050
Fr9 -0.00002 -0.00032 -0.00011
Fr10 -0.00024 -0.00005 0.00026
Fr11 0.00005 0.00031 -0.00028
Fr12 0.00004 0.00004 0.00001
Fr13 0.00005 0.00000 -0.00011
Fr14 0.00005 -0.00015 -0.00007
Fr15 0.00021 -0.00028 0.00058
Fr16 -0.00083 -0.00395 -0.00007
Fr17 0.00055 -0.00037 -0.00107
Fr18 -0.00026 0.00011 0.00011
Fr19 -0.00014 0.00021 0.00006
Fr20 0.00016 0.00016 0.00000

Fr5 moved by 0.00023 -0.00113 0.01496; energy -349715.429153
Hg1 0.00023 0.00000 0.00127
Hg2 0.00077 -0.00021 -0.00023
Hg3 -0.00017 -0.00009 -0.00137
Hg4 -0.00059 0.00009 0.00053
Fr1 0.00004 -0.00004 0.00006
Fr2 -0.00006 -0.00004 -0.00044
Fr3 0.00016 -0.00016 -0.00042
Fr4 -0.00040 0.00096 0.00130
Fr5 0.00000 -0.00032 -0.00398
Fr6 -0.00022 -0.00080 0.00112
Fr7 0.00012 0.00009 0.00011
Fr8 0.00010 0.00035 0.00050
Fr9 -0.00002 -0.00033 -0.00011
Fr10 -0.00024 -0.00006 0.00025
Fr11 0.00005 0.00029 -0.00029
Fr12 0.00004 0.00004 0.00002
Fr13 0.00005 0.00000 -0.00010
Fr14 0.00005 -0.00016 -0.00011
Fr15 0.00019 -0.00082 0.00090
Fr16 -0.00011 -0.00021 -0.00032
Fr17 0.00020 0.00090 0.00134
Fr18 -0.00025 0.00014 -0.00010
Fr19 -0.00013 0.00021 0.00006
Fr20 0.00016 0.00017 0.00001

Fr5 moved by -0.00023 0.00113 -0.01496; energy -349715.429152
Hg1 0.00023 -0.00004 0.00130
Hg2 0.00077 -0.00017 -0.00030
Hg3 -0.00016 -0.00008 -0.00135
Hg4 -0.00059 0.00007 0.00053
Fr1 0.00004 -0.00003 0.00007
Fr2 -0.00005 -0.00002 -0.00044
Fr3 0.00015 -0.00015 -0.00004
Fr4 -0.00009 -0.00099 -0.00138
Fr5 -0.00031 0.00022 0.00402
Fr6 -0.00040 0.00068 -0.00092
Fr7 0.00012 0.00008 0.00018
Fr8 0.00011 0.00037 0.00050
Fr9 -0.00001 -0.00031 -0.00010
Fr10 -0.00025 -0.00005 0.00027
Fr11 0.00005 0.00031 -0.00027
Fr12 0.00004 0.00004 0.00001
Fr13 0.00005 0.00000 -0.00011
Fr14 0.00004 -0.00017 -0.00004
Fr15 0.00003 0.00067 -0.00115
Fr16 -0.00003 0.00011 0.00025
Fr17 0.00051 -0.00104 -0.00136
Fr18 -0.00027 0.00015 0.00028
Fr19 -0.00014 0.00021 0.00006
Fr20 0.00016 0.00016 0.00000

Fr6 moved by 0.01499 -0.00039 0.00031; energy -349715.429168
Hg1 0.00023 -0.00002 0.00135
Hg2 0.00077 -0.00020 -0.00030
Hg3 -0.00017 -0.00009 -0.00133
Hg4 -0.00059 0.00008 0.00047
Fr1 0.00004 -0.00003 0.00007
Fr2 -0.00006 -0.00003 -0.00044
Fr3 0.00016 -0.00015 -0.00023
Fr4 -0.00025 0.00000 -0.00003
Fr5 0.00007 -0.00013 0.00014
Fr6 -0.00150 -0.00031 0.00026
Fr7 0.00041 0.00005 0.00020
Fr8 0.00011 0.00036 0.00050
Fr9 -0.00002 -0.00032 -0.00010
Fr10 -0.00024 -0.00006 0.00025
Fr11 0.00005 0.00030 -0.00028
Fr12 0.00004 0.00004 0.00002
Fr13 0.00005 0.00000 -0.00010
Fr14 0.00005 -0.00016 -0.00008
Fr15 0.00011 -0.00009 -0.00011
Fr16 0.00008 -0.00019 -0.00028
Fr17 0.00053 0.00053 0.00000
Fr18 0.00010 0.00005 -0.00002
Fr19 -0.00015 0.00021 0.00006
Fr20 0.00016 0.00017 0.00000

Fr6 moved by -0.01499 0.00039 -0.00031; energy -349715.429180
Hg1 0.00023 -0.00003 0.00127
Hg2 0.00077 -0.00019 -0.00025
Hg3 -0.00016 -0.00008 -0.00137
Hg4 -0.00059 0.00008 0.00053
Fr1 0.00004 -0.00003 0.00006
Fr2 -0.00006 -0.00003 -0.00044
Fr3 0.00016 -0.00015 -0.00023
Fr4 -0.00024 -0.00001 -0.00003
Fr5 -0.00038 0.00003 -0.00010
Fr6 0.00089 0.00022 -0.00008
Fr7 -0.00017 0.00013 0.00010
Fr8 0.00011 0.00036 0.00050
Fr9 -0.00001 -0.00032 -0.00010
Fr10 -0.00025 -0.00005 0.00026
Fr11 0.00005 0.00030 -0.00028
Fr12 0.00004 0.00004 0.00001
Fr13 0.00005 0.00000 -0.00011
Fr14 0.00005 -0.00017 -0.00008
Fr15 0.00011 -0.00009 -0.00012
Fr16 -0.00023 0.00008 0.00020
Fr17 0.00018 -0.00070 -0.00004
Fr18 -0.00062 0.00024 0.00021
Fr19 -0.00013 0.00020 0.00007
Fr20 0.00016 0.00016 0.00000

Fr6 moved by -0.00315 0.01466 0.00016; energy -349715.429140
Hg1 0.00023 -0.00003 0.00130
Hg2 0.00077 -0.00019 -0.00026
Hg3 -0.00016 -0.00008 -0.00139
Hg4 -0.00060 0.00008 0.00053
Fr1 0.00004 -0.00003 0.00007
Fr2 -0.00006 -0.00003 -0.00044
Fr3 0.00016 -0.00016 -0.00022
Fr4 -0.00024 0.00002 -0.00003
Fr5 -0.00026 0.00014 -0.00070
Fr6 -0.00043 -0.00496 -0.00054
Fr7 0.00004 0.00027 -0.00056
Fr8 0.00010 0.00035 0.00050
Fr9 -0.00002 -0.00032 -0.00010
Fr10 -0.00025 -0.00005 0.00026
Fr11 0.00006 0.00031 -0.00028
Fr12 0.00004 0.00004 0.00001
Fr13 0.00005 -0.00001 -0.00011
Fr14 0.00005 -0.00016 -0.00008
Fr15 0.00011 -0.00010 -0.00012
Fr16 -0.00024 0.00016 0.00085
Fr17 0.00102 0.00378 0.00004
Fr18 -0.00045 0.00056 0.00124
Fr19 -0.00013 0.00025 0.00004
Fr20 0.00016 0.00016 0.00000

Fr6 moved by 0.00315 -0.01466 -0.00016; energy -349715.429154
Hg1 0.00023 -0.00003 0.00127
Hg2 0.00076 -0.00018 -0.00027
Hg3 -0.00016 -0.00010 -0.00134
Hg4 -0.00059 0.00008 0.00053
Fr1 0.00004 -0.00004 0.00006
Fr2 -0.00005 -0.00003 -0.00044
Fr3 0.00016 -0.00015 -0.00024
Fr4 -0.00025 -0.00003 -0.00003
Fr5 -0.00005 -0.00024 0.00073
Fr6 -0.00019 0.00486 0.00073
Fr7 0.00020 -0.00009 0.00086
Fr8 0.00011 0.00037 0.00050
Fr9 -0.00001 -0.00032 -0.00011
Fr10 -0.00024 -0.00005 0.00025
Fr11 0.00005 0.00029 -0.00028
Fr12 0.00004 0.00005 0.00001
Fr13 0.00005 0.00000 -0.00011
Fr14 0.00005 -0.00017 -0.00008
Fr15 0.00011 -0.00007 -0.00011
Fr16 0.00010 -0.00026 -0.00092
Fr17 -0.00030 -0.00394 -0.00008
Fr18 -0.00007 -0.00028 -0.00104
Fr19 -0.00014 0.00016 0.00009
Fr20 0.00016 0.00016 0.00000

Fr6 moved by 0.00023 -0.00113 0.01496; energy -349715.429156
Hg1 0.00023 -0.00002 0.00130
Hg2 0.00077 -0.00020 -0.00028
Hg3 -0.00017 -0.00009 -0.00132
Hg4 -0.00059 0.00007 0.00051
Fr1 0.00004 -0.00003 0.00007
Fr2 -0.00006 -0.00003 -0.00044
Fr3 0.00016 -0.00014 -0.00023
Fr4 -0.00024 0.00000 -0.00020
Fr5 -0.00007 -0.00076 0.00103
Fr6 -0.00006 -0.00022 -0.00377
Fr7 0.00014 -0.00069 0.00129
Fr8 0.00011 0.00038 0.00048
Fr9 -0.00002 -0.00032 -0.00011
Fr10 -0.00024 -0.00006 0.00027
Fr11 0.00006 0.00031 -0.00029
Fr12 0.00004 0.00004 0.00001
Fr13 0.00005 0.00000 -0.00011
Fr14 0.00005 -0.00017 -0.00008
Fr15 0.00011 -0.00009 -0.00015
Fr16 -0.00030 0.00072 0.00122
Fr17 0.00032 -0.00025 -0.00030
Fr18 -0.00036 0.00122 0.00125
Fr19 -0.00013 0.00018 -0.00017
Fr20 0.00016 0.00018 0.00000

Fr6 moved by -0.00023 0.00113 -0.01496; energy -349715.429151
Hg1 0.00023 -0.00002 0.00136
Hg2 0.00077 -0.00020 -0.00032
Hg3 -0.00016 -0.00008 -0.00134
Hg4 -0.00059 0.00008 0.00047
Fr1 0.00004 -0.00004 0.00006
Fr2 -0.00006 -0.00003 -0.00045
Fr3 0.00015 -0.00015 -0.00023
Fr4 -0.00025 -0.00001 0.00013
Fr5 -0.00024 0.00068 -0.00101
Fr6 -0.00056 0.00012 0.00396
Fr7 0.00010 0.00085 -0.00098
Fr8 0.00010 0.00034 0.00053
Fr9 -0.00001 -0.00032 -0.00010
Fr10 -0.00025 -0.00005 0.00024
Fr11 0.00005 0.00030 -0.00027
Fr12 0.00004 0.00004 0.00002
Fr13 0.00005 0.00000 -0.00010
Fr14 0.00005 -0.00016 -0.00008
Fr15 0.00011 -0.00008 -0.00008
Fr16 0.00016 -0.00084 -0.00131
Fr17 0.00040 0.00009 0.00026
Fr18 -0.00016 -0.00092 -0.00105
Fr19 -0.00015 0.00024 0.00029
Fr20 0.00016 0.00016 -0.00001

Fr7 moved by 0.01499 -0.00039 0.00031; energy -349715.429174
Hg1 0.00024 -0.00002 0.00134
Hg2 0.00078 -0.00022 -0.00027
Hg3 -0.00017 -0.00006 -0.00136
Hg4 -0.00060 0.00007 0.00047
Fr1 0.00004 -0.00003 0.00007
Fr2 -0.00006 -0.00003 -0.00044
Fr3 0.00016 -0.00015 -0.00023
Fr4 -0.00024 -0.00001 -0.00003
Fr5 -0.00015 -0.00005 0.00002
Fr6 -0.00001 -0.00008 0.00015
Fr7 -0.00115 0.00004 0.00036
Fr8 0.00044 0.00035 0.00052
Fr9 -0.00001 -0.00032 -0.00011
Fr10 -0.00025 -0.00005 0.00026
Fr11 0.00005 0.00030 -0.00028
Fr12 0.00004 0.00004 0.00001
Fr13 0.00005 0.00000 -0.00010
Fr14 0.00005 -0.00017 -0.00008
Fr15 0.00011 -0.00009 -0.00012
Fr16 -0.00007 -0.00005 -0.00004
Fr17 0.00025 -0.00018 -0.00022
Fr18 0.00005 0.00043 0.00011
Fr19 0.00031 0.00010 -0.00004
Fr20 0.00016 0.00017 0.00000

Fr7 moved by -0.01499 0.00039 -0.00031; energy -349715.429172
Hg1 0.00023 -0.00002 0.00128
Hg2 0.00077 -0.00020 -0.00027
Hg3 -0.00017 -0.00008 -0.00136
Hg4 -0.00059 0.00007 0.00053
Fr1 0.00004 -0.00003 0.00007
Fr2 -0.00006 -0.00003 -0.00044
Fr3 0.00016 -0.00015 -0.00023
Fr4 -0.00024 -0.00001 -0.00003
Fr5 -0.00016 -0.00005 0.00002
Fr6 -0.00060 -0.00001 0.00004
Fr7 0.00139 0.00014 -0.00007
Fr8 -0.00022 0.00037 0.00049
Fr9 -0.00002 -0.00032 -0.00010
Fr10 -0.00024 -0.00005 0.00026
Fr11 0.00005 0.00030 -0.00028
Fr12 0.00004 0.00004 0.00002
Fr13 0.00005 0.00000 -0.00010
Fr14 0.00005 -0.00016 -0.00008
Fr15 0.00011 -0.00009 -0.00011
Fr16 -0.00007 -0.00005 -0.00004
Fr17 0.00046 0.00002 0.00018
Fr18 -0.00057 -0.00016 0.00007
Fr19 -0.00058 0.00032 0.00017
Fr20 0.00016 0.00017 0.00000

Fr7 moved by -0.00315 0.01466 0.00016; energy -349715.429141
Hg1 0.00023 -0.00003 0.00125
Hg2 0.00077 -0.00019 -0.00026
Hg3 -0.00017 -0.00009 -0.00136
Hg4 -0.00059 0.00009 0.00054
Fr1 0.00005 -0.00004 0.00007
Fr2 -0.00006 -0.00003 -0.00045
Fr3 0.00016 -0.00016 -0.00023
Fr4 -0.00024 -0.00001 -0.00002
Fr5 -0.00016 -0.00007 0.00002
Fr6 -0.00039 0.00013 -0.00064
Fr7 0.00023 -0.00492 -0.00075
Fr8 0.00004 0.00047 -0.00014
Fr9 -0.00001 -0.00031 -0.00010
Fr10 -0.00024 0.00001 0.00025
Fr11 0.00005 0.00030 -0.00028
Fr12 0.00003 0.00005 0.00002
Fr13 0.00005 0.00000 -0.00011
Fr14 0.00005 -0.00016 -0.00009
Fr15 0.00011 -0.00008 -0.00012
Fr16 -0.00007 -0.00003 -0.00003
Fr17 0.00028 0.00008 0.00072
Fr18 0.00006 0.00389 0.00022
Fr19 -0.00035 0.00098 0.00148
Fr20 0.00016 0.00013 0.00002

Fr7 moved by 0.00315 -0.01466 -0.00016; energy -349715.429151
Hg1 0.00022 -0.00004 0.00128
Hg2 0.00076 -0.00018 -0.00031
Hg3 -0.00015 -0.00010 -0.00133
Hg4 -0.00058 0.00009 0.00055
Fr1 0.00004 -0.00003 0.00006
Fr2 -0.00005 -0.00003 -0.00044
Fr3 0.00016 -0.00015 -0.00023
Fr4 -0.00024 0.00000 -0.00004
Fr5 -0.00015 -0.00003 0.00002
Fr6 -0.00023 -0.00023 0.00082
Fr7 0.00001 0.00509 0.00105
Fr8 0.00017 0.00025 0.00115
Fr9 -0.00002 -0.00033 -0.00011
Fr10 -0.00025 -0.00011 0.00026
Fr11 0.00005 0.00030 -0.00028
Fr12 0.00004 0.00004 0.00002
Fr13 0.00005 0.00000 -0.00011
Fr14 0.00005 -0.00017 -0.00008
Fr15 0.00011 -0.00009 -0.00011
Fr16 -0.00007 -0.00007 -0.00004
Fr17 0.00044 -0.00024 -0.00076
Fr18 -0.00058 -0.00361 -0.00004
Fr19 0.00007 -0.00056 -0.00133
Fr20 0.00016 0.00020 -0.00002

Fr7 moved by 0.00023 -0.00113 0.01496; energy -349715.429171
Hg1 0.00024 -0.00003 0.00125
Hg2 0.00077 -0.00019 -0.00021
Hg3 -0.00017 -0.00012 -0.00134
Hg4 -0.00060 0.00009 0.00054
Fr1 0.00004 -0.00004 0.00006
Fr2 -0.00005 -0.00004 -0.00044
Fr3 0.00016 -0.00015 -0.00024
Fr4 -0.00024 0.00000 -0.00003
Fr5 -0.00015 -0.00006 -0.00001
Fr6 -0.00030 -0.00079 0.00122
Fr7 0.00039 -0.00035 -0.00379
Fr8 0.00007 -0.00035 0.00185
Fr9 -0.00002 -0.00034 -0.00011
Fr10 -0.00025 -0.00007 0.00003
Fr11 0.00005 0.00031 -0.00029
Fr12 0.00004 0.00004 0.00001
Fr13 0.00005 0.00000 -0.00011
Fr14 0.00005 -0.00017 -0.00008
Fr15 0.00011 -0.00009 -0.00011
Fr16 -0.00007 -0.00005 -0.00017
Fr17 0.00017 0.00056 0.00108
Fr18 -0.00026 0.00008 -0.00020
Fr19 -0.00020 0.00158 0.00121
Fr20 0.00017 0.00018 -0.00011

Fr7 moved by -0.00023 0.00113 -0.01496; energy -349715.429136
Hg1 0.00022 -0.00004 0.00127
Hg2 0.00076 -0.00016 -0.00035
Hg3 -0.00015 -0.00008 -0.00136
Hg4 -0.00058 0.00008 0.00056
Fr1 0.00004 -0.00003 0.00007
Fr2 -0.00006 -0.00002 -0.00044
Fr3 0.00016 -0.00015 -0.00022
Fr4 -0.00024 -0.00001 -0.00003
Fr5 -0.00015 -0.00005 0.00006
Fr6 -0.00032 0.00071 -0.00105
Fr7 -0.00015 0.00052 0.00410
Fr8 0.00014 0.00106 -0.00082
Fr9 -0.00001 -0.00029 -0.00009
Fr10 -0.00024 -0.00003 0.00049
Fr11 0.00005 0.00030 -0.00027
Fr12 0.00004 0.00005 0.00001
Fr13 0.00005 0.00000 -0.00011
Fr14 0.00005 -0.00016 -0.00009
Fr15 0.00011 -0.00008 -0.00012
Fr16 -0.00007 -0.00005 0.00010
Fr17 0.00055 -0.00074 -0.00114
Fr18 -0.00026 0.00021 0.00039
Fr19 -0.00007 -0.00115 -0.00107
Fr20 0.00016 0.00015 0.00011

Fr8 moved by 0.01499 -0.00039 0.00031; energy -349715.429172
Hg1 0.00030 -0.00004 0.00133
Hg2 0.00080 -0.00018 -0.00029
Hg3 -0.00010 -0.00010 -0.00134
Hg4 -0.00058 0.00009 0.00049
Fr1 0.00004 -0.00003 0.00007
Fr2 -0.00006 -0.00003 -0.00044
Fr3 0.00016 -0.00015 -0.00024
Fr4 -0.00024 0.00000 -0.00003
Fr5 -0.00015 -0.00005 0.00002
Fr6 -0.00031 -0.00005 0.00010
Fr7 0.00045 0.00008 0.00016
Fr8 -0.00247 0.00044 0.00055
Fr9 0.00003 -0.00032 -0.00010
Fr10 0.00077 -0.00012 0.00023
Fr11 0.00009 0.00030 -0.00028
Fr12 0.00004 0.00004 0.00001
Fr13 0.00005 0.00000 -0.00011
Fr14 0.00005 -0.00017 -0.00008
Fr15 0.00011 -0.00009 -0.00012
Fr16 -0.00007 -0.00005 -0.00004
Fr17 0.00036 -0.00008 -0.00002
Fr18 -0.00042 0.00012 0.00004
Fr19 0.00011 0.00025 0.00007
Fr20 0.00105 0.00014 0.00002

Fr8 moved by -0.01499 0.00039 -0.00031; energy -349715.429154
Hg1 0.00016 -0.00002 0.00126
Hg2 0.00074 -0.00019 -0.00021
Hg3 -0.00023 -0.00009 -0.00143
Hg4 -0.00060 0.00008 0.00054
Fr1 0.00004 -0.00003 0.00006
Fr2 -0.00006 -0.00003 -0.00044
Fr3 0.00016 -0.00015 -0.00023
Fr4 -0.00024 -0.00001 -0.00003
Fr5 -0.00015 -0.00005 0.00002
Fr6 -0.00031 -0.00005 0.00009
Fr7 -0.00021 0.00010 0.00014
Fr8 0.00269 0.00029 0.00043
Fr9 -0.00006 -0.00033 -0.00010
Fr10 -0.00126 0.00003 0.00030
Fr11 0.00002 0.00031 -0.00029
Fr12 0.00004 0.00004 0.00001
Fr13 0.00005 0.00000 -0.00011
Fr14 0.00005 -0.00017 -0.00008
Fr15 0.00011 -0.00008 -0.00012
Fr16 -0.00007 -0.00005 -0.00003
Fr17 0.00035 -0.00008 -0.00002
Fr18 -0.00010 0.00016 0.00015
Fr19 -0.00038 0.00015 0.00006
Fr20 -0.00073 0.00018 0.00000

Fr8 moved by -0.00315 0.01466 0.00016; energy -349715.429157
Hg1 0.00022 0.00001 0.00125
Hg2 0.00077 -0.00020 -0.00026
Hg3 -0.00017 0.00065 -0.00130
Hg4 -0.00060 0.00005 0.00052
Fr1 0.00004 -0.00002 0.00006
Fr2 -0.00006 -0.00003 -0.00044
Fr3 0.00016 -0.00015 -0.00022
Fr4 -0.00024 -0.00001 -0.00003
Fr5 -0.00015 -0.00005 0.00001
Fr6 -0.00031 -0.00006 0.00011
Fr7 0.00006 0.00020 -0.00052
Fr8 0.00058 -0.00562 0.00001
Fr9 -0.00002 -0.00035 -0.00013
Fr10 -0.00055 0.00121 0.00244
Fr11 0.00004 0.00028 -0.00021
Fr12 0.00004 0.00005 0.00001
Fr13 0.00005 0.00000 -0.00011
Fr14 0.00005 -0.00017 -0.00008
Fr15 0.00011 -0.00008 -0.00012
Fr16 -0.00007 -0.00005 -0.00003
Fr17 0.00035 -0.00007 -0.00001
Fr18 -0.00025 0.00022 0.00054
Fr19 -0.00005 0.00350 0.00030
Fr20 0.00002 0.00068 -0.00177

Fr8 moved by 0.00315 -0.01466 -0.00016; energy -349715.429118
Hg1 0.00024 -0.00006 0.00134
Hg2 0.00077 -0.00020 -0.00029
Hg3 -0.00016 -0.00082 -0.00141
Hg4 -0.00059 0.00011 0.00052
Fr1 0.00004 -0.00005 0.00007
Fr2 -0.00006 -0.00003 -0.00044
Fr3 0.00016 -0.00015 -0.00024
Fr4 -0.00024 0.00000 -0.00003
Fr5 -0.00015 -0.00005 0.00003
Fr6 -0.00031 -0.00004 0.00008
Fr7 0.00018 -0.00002 0.00081
Fr8 -0.00036 0.00633 0.00099
Fr9 -0.00001 -0.00029 -0.00008
Fr10 0.00006 -0.00131 -0.00190
Fr11 0.00006 0.00033 -0.00034
Fr12 0.00003 0.00003 0.00002
Fr13 0.00005 0.00000 -0.00011
Fr14 0.00005 -0.00016 -0.00007
Fr15 0.00011 -0.00009 -0.00012
Fr16 -0.00007 -0.00005 -0.00004
Fr17 0.00036 -0.00009 -0.00003
Fr18 -0.00027 0.00006 -0.00036
Fr19 -0.00021 -0.00309 -0.00018
Fr20 0.00031 -0.00034 0.00178

Fr8 moved by 0.00023 -0.00113 0.01496; energy -349715.429165
Hg1 0.00024 -0.00005 0.00104
Hg2 0.00078 -0.00020 -0.00030
Hg3 -0.00017 -0.00005 -0.00008
Hg4 -0.00060 0.00009 0.00047
Fr1 0.00004 -0.00005 0.00006
Fr2 -0.00006 -0.00003 -0.00044
Fr3 0.00016 -0.00015 -0.00023
Fr4 -0.00024 -0.00001 -0.00004
Fr5 -0.00015 -0.00006 0.00002
Fr6 -0.00031 -0.00005 0.00007
Fr7 0.00009 -0.00060 0.00148
Fr8 0.00026 0.00043 -0.00588
Fr9 -0.00001 -0.00021 -0.00008
Fr10 -0.00022 0.00167 0.00157
Fr11 0.00005 0.00025 -0.00023
Fr12 0.00004 0.00002 0.00001
Fr13 0.00005 0.00000 -0.00010
Fr14 0.00005 -0.00017 -0.00008
Fr15 0.00011 -0.00008 -0.00011
Fr16 -0.00007 -0.00005 -0.00004
Fr17 0.00036 -0.00007 -0.00011
Fr18 -0.00031 0.00055 0.00082
Fr19 -0.00015 0.00024 -0.00003
Fr20 0.00007 -0.00141 0.00222

Fr8 moved by -0.00023 0.00113 -0.01496; energy -349715.429105
Hg1 0.00022 0.00000 0.00151
Hg2 0.00076 -0.00018 -0.00020
Hg3 -0.00016 -0.00011 -0.00255
Hg4 -0.00058 0.00007 0.00060
Fr1 0.00005 -0.00002 0.00008
Fr2 -0.00006 -0.00003 -0.00045
Fr3 0.00016 -0.00015 -0.00023
Fr4 -0.00024 0.00000 -0.00002
Fr5 -0.00015 -0.00004 0.00002
Fr6 -0.00031 -0.00005 0.00012
Fr7 0.00015 0.00079 -0.00119
Fr8 -0.00004 0.00028 0.00676
Fr9 -0.00002 -0.00043 -0.00012
Fr10 -0.00027 -0.00176 -0.00106
Fr11 0.00006 0.00035 -0.00033
Fr12 0.00004 0.00006 0.00003
Fr13 0.00005 0.00000 -0.00012
Fr14 0.00005 -0.00016 -0.00009
Fr15 0.00011 -0.00009 -0.00012
Fr16 -0.00007 -0.00006 -0.00003
Fr17 0.00036 -0.00009 0.00008
Fr18 -0.00021 -0.00027 -0.00065
Fr19 -0.00013 0.00018 0.00017
Fr20 0.00025 0.00172 -0.00220

Fr9 moved by 0.01499 -0.00039 0.00031; energy -349715.429104
Hg1 0.00501 -0.00023 0.00145
Hg2 0.00051 -0.00019 -0.00035
Hg3 -0.00051 -0.00005 -0.00132
Hg4 0.00424 -0.00024 0.00068
Fr1 0.00002 -0.00003 0.00008
Fr2 -0.00002 -0.00003 -0.00045
Fr3 0.00015 -0.00015 -0.00023
Fr4 -0.00024 -0.00001 -0.00003
Fr5 -0.00015 -0.00005 0.00002
Fr6 -0.00031 -0.00005 0.00009
Fr7 0.00012 0.00009 0.00015
Fr8 0.00015 0.00036 0.00051
Fr9 -0.01043 0.00019 -0.00043
Fr10 0.00066 -0.00006 0.00030
Fr11 -0.00024 0.00026 -0.00028
Fr12 0.00092 0.00001 0.00005
Fr13 0.00006 0.00000 -0.00011
Fr14 0.00005 -0.00016 -0.00008
Fr15 0.00011 -0.00008 -0.00011
Fr16 -0.00007 -0.00005 -0.00003
Fr17 0.00036 -0.00008 -0.00002
Fr18 -0.00026 0.00014 0.00009
Fr19 -0.00014 0.00021 0.00007
Fr20 0.00004 0.00021 -0.00004

Fr9 moved by -0.01499 0.00039 -0.00031; energy -349715.429105
Hg1 -0.00455 0.00002 0.00114
Hg2 0.00104 -0.00019 -0.00028
Hg3 0.00018 -0.00011 -0.00132
Hg4 -0.00543 0.00023 0.00039
Fr1 0.00007 -0.00004 0.00006
Fr2 -0.00009 -0.00003 -0.00044
Fr3 0.00016 -0.00015 -0.00023
Fr4 -0.00024 0.00000 -0.00003
Fr5 -0.00015 -0.00005 0.00002
Fr6 -0.00031 -0.00005 0.00010
Fr7 0.00012 0.00009 0.00015
Fr8 0.00006 0.00036 0.00050
Fr9 0.01040 -0.00056 0.00019
Fr10 -0.00114 -0.00004 0.00019
Fr11 0.00035 0.00035 -0.00027
Fr12 -0.00084 0.00007 0.00000
Fr13 0.00004 0.00000 -0.00010
Fr14 0.00005 -0.00017 -0.00008
Fr15 0.00011 -0.00009 -0.00012
Fr16 -0.00007 -0.00005 -0.00004
Fr17 0.00035 -0.00008 -0.00002
Fr18 -0.00026 0.00015 0.00009
Fr19 -0.00013 0.00021 0.00006
Fr20 0.00028 0.00012 0.00004

Fr9 moved by -0.00315 0.01466 0.00016; energy -349715.429079
Hg1 -0.00081 0.00473 0.00386
Hg2 0.00089 0.00100 -0.00186
Hg3 -0.00006 0.00171 0.00034
Hg4 -0.00160 0.00373 -0.00292
Fr1 0.00005 -0.00016 0.00003
Fr2 -0.00007 -0.00005 -0.00049
Fr3 0.00016 -0.00015 -0.00021
Fr4 -0.00024 -0.00001 -0.00004
Fr5 -0.00015 -0.00005 0.00001
Fr6 -0.00031 -0.00005 0.00009
Fr7 0.00012 0.00009 0.00013
Fr8 0.00010 0.00033 0.00061
Fr9 0.00210 -0.01454 0.00033
Fr10 -0.00049 -0.00078 0.00039
Fr11 0.00016 0.00407 -0.00052
Fr12 -0.00021 -0.00056 0.00099
Fr13 0.00005 0.00001 -0.00014
Fr14 0.00005 -0.00017 -0.00008
Fr15 0.00011 -0.00008 -0.00011
Fr16 -0.00007 -0.00005 -0.00003
Fr17 0.00036 -0.00008 -0.00001
Fr18 -0.00026 0.00014 0.00008
Fr19 -0.00014 0.00022 0.00008
Fr20 0.00026 0.00071 -0.00053

Fr9 moved by 0.00315 -0.01466 -0.00016; energy -349715.429069
Hg1 0.00134 -0.00492 -0.00133
Hg2 0.00066 -0.00142 0.00133
Hg3 -0.00027 -0.00192 -0.00311
Hg4 0.00048 -0.00367 0.00403
Fr1 0.00003 0.00010 0.00009
Fr2 -0.00005 -0.00001 -0.00039
Fr3 0.00016 -0.00015 -0.00025
Fr4 -0.00024 0.00000 -0.00002
Fr5 -0.00015 -0.00005 0.00003
Fr6 -0.00031 -0.00005 0.00009
Fr7 0.00012 0.00008 0.00017
Fr8 0.00012 0.00039 0.00039
Fr9 -0.00225 0.01421 -0.00052
Fr10 0.00000 0.00069 0.00014
Fr11 -0.00007 -0.00350 -0.00002
Fr12 0.00028 0.00064 -0.00097
Fr13 0.00005 -0.00001 -0.00007
Fr14 0.00005 -0.00017 -0.00008
Fr15 0.00011 -0.00009 -0.00012
Fr16 -0.00007 -0.00005 -0.00004
Fr17 0.00035 -0.00008 -0.00003
Fr18 -0.00026 0.00014 0.00010
Fr19 -0.00014 0.00020 0.00004
Fr20 0.00007 -0.00037 0.00052

Fr9 moved by 0.00023 -0.00113 0.01496; energy -349715.429093
Hg1 0.00042 0.00131 0.00178
Hg2 0.00068 -0.00149 0.00264
Hg3 -0.00018 0.00102 0.00037
Hg4 -0.00044 -0.00278 0.00258
Fr1 0.00004 -0.00016 0.00006
Fr2 -0.00005 0.00004 -0.00038
Fr3 0.00016 -0.00015 -0.00025
Fr4 -0.00025 -0.00001 -0.00002
Fr5 -0.00015 -0.00005 0.00002
Fr6 -0.00031 -0.00004 0.00009
Fr7 0.00012 0.00009 0.00014
Fr8 0.00011 0.00034 0.00051
Fr9 -0.00020 0.00146 -0.01304
Fr10 -0.00025 0.00021 0.00338
Fr11 0.00005 -0.00023 -0.00098
Fr12 0.00002 0.00080 0.00302
Fr13 0.00005 -0.00003 -0.00011
Fr14 0.00005 -0.00016 -0.00009
Fr15 0.00011 -0.00008 -0.00012
Fr16 -0.00007 -0.00005 -0.00004
Fr17 0.00036 -0.00009 -0.00002
Fr18 -0.00026 0.00014 0.00010
Fr19 -0.00013 0.00023 -0.00004
Fr20 0.00012 -0.00031 0.00042

Fr9 moved by -0.00023 0.00113 -0.01496; energy -349715.429078
Hg1 0.00004 -0.00136 0.00091
Hg2 0.00086 0.00103 -0.00313
Hg3 -0.00015 -0.00127 -0.00305
Hg4 -0.00074 0.00287 -0.00161
Fr1 0.00004 0.00010 0.00008
Fr2 -0.00006 -0.00010 -0.00050
Fr3 0.00016 -0.00015 -0.00021
Fr4 -0.00024 0.00000 -0.00004
Fr5 -0.00015 -0.00005 0.00002
Fr6 -0.00031 -0.00005 0.00010
Fr7 0.00012 0.00008 0.00016
Fr8 0.00011 0.00038 0.00049
Fr9 0.00017 -0.00190 0.01273
Fr10 -0.00024 -0.00033 -0.00291
Fr11 0.00006 0.00084 0.00042
Fr12 0.00006 -0.00071 -0.00295
Fr13 0.00005 0.00003 -0.00010
Fr14 0.00005 -0.00017 -0.00006
Fr15 0.00011 -0.00009 -0.00011
Fr16 -0.00007 -0.00005 -0.00003
Fr17 0.00036 -0.00008 -0.00002
Fr18 -0.00026 0.00014 0.00009
Fr19 -0.00014 0.00018 0.00016
Fr20 0.00020 0.00066 -0.00043

Fr10 moved by 0.01499 -0.00039 0.00031; energy -349715.429125
Hg1 0.00006 0.00004 0.00127
Hg2 0.00072 -0.00023 -0.00027
Hg3 0.00546 -0.00061 -0.00103
Hg4 -0.00062 0.00008 0.00048
Fr1 0.00005 -0.00004 0.00007
Fr2 -0.00005 -0.00003 -0.00044
Fr3 0.00016 -0.00015 -0.00023
Fr4 -0.00024 0.00000 -0.00003
Fr5 -0.00015 -0.00005 0.00002
Fr6 -0.00031 -0.00005 0.00009
Fr7 0.00011 0.00009 0.00015
Fr8 0.00112 0.00027 0.00048
Fr9 0.00088 -0.00035 -0.00005
Fr10 -0.00819 0.00075 -0.00015
Fr11 0.00003 0.00031 -0.00028
Fr12 0.00004 0.00004 0.00001
Fr13 0.00005 0.00000 -0.00010
Fr14 0.00005 -0.00016 -0.00008
Fr15 0.00011 -0.00009 -0.00011
Fr16 -0.00007 -0.00005 -0.00004
Fr17 0.00036 -0.00008 -0.00002
Fr18 -0.00026 0.00014 0.00009
Fr19 0.00034 0.00013 0.00018
Fr20 0.00038 0.00005 0.00000

Fr10 moved by -0.01499 0.00039 -0.00031; energy -349715.429120
Hg1 0.00041 -0.00007 0.00133
Hg2 0.00083 -0.00017 -0.00032
Hg3 -0.00579 0.00024 -0.00154
Hg4 -0.00057 0.00008 0.00051
Fr1 0.00003 -0.00002 0.00007
Fr2 -0.00006 -0.00003 -0.00043
Fr3 0.00016 -0.00015 -0.00024
Fr4 -0.00024 -0.00001 -0.00003
Fr5 -0.00015 -0.00005 0.00002
Fr6 -0.00031 -0.00004 0.00009
Fr7 0.00013 0.00009 0.00016
Fr8 -0.00091 0.00044 0.00051
Fr9 -0.00091 -0.00028 -0.00014
Fr10 0.00770 -0.00069 0.00060
Fr11 0.00008 0.00029 -0.00028
Fr12 0.00004 0.00004 0.00002
Fr13 0.00005 0.00000 -0.00011
Fr14 0.00005 -0.00017 -0.00008
Fr15 0.00011 -0.00009 -0.00012
Fr16 -0.00007 -0.00005 -0.00003
Fr17 0.00036 -0.00008 -0.00002
Fr18 -0.00026 0.00015 0.00010
Fr19 -0.00061 0.00028 -0.00007
Fr20 -0.00006 0.00030 0.00000

Fr10 moved by -0.00315 0.01466 0.00016; energy -349715.429088
Hg1 0.00045 0.00263 -0.00304
Hg2 0.00080 -0.00010 -0.00013
Hg3 -0.00155 0.00493 -0.00336
Hg4 -0.00061 0.00010 0.00069
Fr1 0.00003 0.00001 0.00006
Fr2 -0.00006 -0.00001 -0.00045
Fr3 0.00016 -0.00015 -0.00022
Fr4 -0.00024 -0.00001 -0.00004
Fr5 -0.00015 -0.00005 0.00002
Fr6 -0.00031 -0.00005 0.00009
Fr7 0.00013 0.00014 0.00013
Fr8 -0.00018 0.00163 0.00228
Fr9 -0.00024 -0.00105 0.00014
Fr10 0.00167 -0.01219 0.00529
Fr11 0.00006 0.00017 -0.00041
Fr12 0.00004 0.00001 0.00000
Fr13 0.00005 0.00000 -0.00011
Fr14 0.00004 -0.00017 -0.00008
Fr15 0.00011 -0.00008 -0.00011
Fr16 -0.00007 -0.00005 -0.00003
Fr17 0.00036 -0.00008 -0.00001
Fr18 -0.00027 0.00011 0.00010
Fr19 -0.00029 0.00058 -0.00123
Fr20 0.00007 0.00368 0.00044

Fr10 moved by 0.00315 -0.01466 -0.00016; energy -349715.429092
Hg1 0.00000 -0.00274 0.00573
Hg2 0.00074 -0.00029 -0.00041
Hg3 0.00131 -0.00526 0.00073
Hg4 -0.00058 0.00006 0.00036
Fr1 0.00005 -0.00008 0.00007
Fr2 -0.00005 -0.00005 -0.00043
Fr3 0.00016 -0.00016 -0.00024
Fr4 -0.00025 0.00000 -0.00003
Fr5 -0.00015 -0.00005 0.00002
Fr6 -0.00031 -0.00005 0.00010
Fr7 0.00012 0.00003 0.00017
Fr8 0.00040 -0.00091 -0.00130
Fr9 0.00021 0.00041 -0.00035
Fr10 -0.00222 0.01229 -0.00496
Fr11 0.00004 0.00043 -0.00015
Fr12 0.00003 0.00008 0.00003
Fr13 0.00005 0.00000 -0.00011
Fr14 0.00005 -0.00016 -0.00007
Fr15 0.00011 -0.00009 -0.00012
Fr16 -0.00007 -0.00005 -0.00004
Fr17 0.00035 -0.00008 -0.00003
Fr18 -0.00025 0.00017 0.00008
Fr19 0.00002 -0.00018 0.00135
Fr20 0.00024 -0.00335 -0.00042

Fr10 moved by 0.00023 -0.00113 0.01496; energy -349715.429100
Hg1 -0.00005 -0.00448 0.00702
Hg2 0.00078 -0.00011 -0.00028
Hg3 0.00014 -0.00288 -0.00006
Hg4 -0.00060 0.00030 0.00062
Fr1 0.00004 -0.00004 0.00003
Fr2 -0.00005 -0.00004 -0.00045
Fr3 0.00016 -0.00015 -0.00023
Fr4 -0.00025 -0.00001 -0.00002
Fr5 -0.00015 -0.00005 0.00001
Fr6 -0.00031 -0.00004 0.00010
Fr7 0.00012 0.00008 -0.00008
Fr8 0.00012 0.00245 0.00184
Fr9 -0.00001 -0.00017 0.00305
Fr10 -0.00037 0.00638 -0.01234
Fr11 0.00007 0.00029 -0.00028
Fr12 0.00003 0.00000 -0.00008
Fr13 0.00005 0.00000 -0.00011
Fr14 0.00005 -0.00016 -0.00008
Fr15 0.00011 -0.00009 -0.00011
Fr16 -0.00007 -0.00005 -0.00003
Fr17 0.00036 -0.00009 -0.00003
Fr18 -0.00026 0.00016 -0.00003
Fr19 -0.00005 -0.00111 0.00192
Fr20 0.00015 -0.00017 -0.00040

Fr10 moved by -0.00023 0.00113 -0.01496; energy -349715.429071
Hg1 0.00050 0.00423 -0.00427
Hg2 0.00076 -0.00028 -0.00020
Hg3 -0.00045 0.00268 -0.00274
Hg4 -0.00058 -0.00014 0.00044
Fr1 0.00004 -0.00003 0.00010
Fr2 -0.00006 -0.00002 -0.00043
Fr3 0.00016 -0.00015 -0.00024
Fr4 -0.00024 -0.00001 -0.00003
Fr5 -0.00015 -0.00005 0.00003
Fr6 -0.00031 -0.00005 0.00008
Fr7 0.00012 0.00009 0.00039
Fr8 0.00010 -0.00175 -0.00084
Fr9 -0.00002 -0.00046 -0.00322
Fr10 -0.00011 -0.00625 0.01267
Fr11 0.00004 0.00032 -0.00028
Fr12 0.00004 0.00008 0.00011
Fr13 0.00005 0.00001 -0.00010
Fr14 0.00005 -0.00017 -0.00008
Fr15 0.00011 -0.00009 -0.00012
Fr16 -0.00007 -0.00005 -0.00004
Fr17 0.00035 -0.00007 -0.00002
Fr18 -0.00026 0.00013 0.00022
Fr19 -0.00023 0.00154 -0.00181
Fr20 0.00017 0.00049 0.00040

Fr11 moved by 0.01499 -0.00039 0.00031; energy -349715.429105
Hg1 0.00506 -0.00018 0.00140
Hg2 0.00043 -0.00019 -0.00032
Hg3 -0.00043 -0.00007 -0.00135
Hg4 0.00420 0.00003 0.00069
Fr1 0.00094 -0.00004 0.00012
Fr2 -0.00001 -0.00003 -0.00044
Fr3 0.00016 -0.00015 -0.00023
Fr4 -0.00024 0.00000 -0.00003
Fr5 -0.00015 -0.00005 0.00002
Fr6 -0.00031 -0.00005 0.00009
Fr7 0.00012 0.00009 0.00015
Fr8 0.00014 0.00036 0.00050
Fr9 -0.00031 -0.00038 -0.00011
Fr10 -0.00027 -0.00005 0.00027
Fr11 -0.01037 0.00054 -0.00057
Fr12 -0.00008 0.00008 -0.00003
Fr13 0.00004 0.00000 -0.00010
Fr14 0.00005 -0.00016 -0.00008
Fr15 0.00011 -0.00009 -0.00012
Fr16 -0.00007 -0.00005 -0.00003
Fr17 0.00036 -0.00008 -0.00002
Fr18 -0.00026 0.00014 0.00009
Fr19 -0.00012 0.00020 0.00006
Fr20 0.00104 0.00013 0.00002

Fr11 moved by -0.01499 0.00039 -0.00031; energy -349715.429103
Hg1 -0.00459 0.00028 0.00107
Hg2 0.00112 -0.00023 -0.00024
Hg3 0.00010 -0.00010 -0.00135
Hg4 -0.00538 0.00029 0.00042
Fr1 -0.00086 -0.00002 0.00003
Fr2 -0.00010 -0.00003 -0.00045
Fr3 0.00016 -0.00015 -0.00023
Fr4 -0.00025 -0.00001 -0.00003
Fr5 -0.00015 -0.00005 0.00002
Fr6 -0.00031 -0.00005 0.00009
Fr7 0.00012 0.00009 0.00015
Fr8 0.00007 0.00036 0.00051
Fr9 0.00028 -0.00028 -0.00010
Fr10 -0.00022 -0.00006 0.00025
Fr11 0.01047 -0.00021 0.00005
Fr12 0.00016 -0.00001 0.00005
Fr13 0.00005 0.00000 -0.00011
Fr14 0.00004 -0.00017 -0.00008
Fr15 0.00011 -0.00009 -0.00011
Fr16 -0.00007 -0.00005 -0.00004
Fr17 0.00036 -0.00008 -0.00002
Fr18 -0.00026 0.00014 0.00009
Fr19 -0.00015 0.00021 0.00007
Fr20 -0.00072 0.00020 -0.00004

Fr11 moved by -0.00315 0.01466 0.00016; energy -349715.429068
Hg1 -0.00084 0.00371 -0.00223
Hg2 0.00087 0.00164 0.00150
Hg3 -0.00005 0.00113 -0.00299
Hg4 -0.00171 0.00498 0.00316
Fr1 -0.00020 -0.00077 0.00019
Fr2 -0.00007 -0.00006 -0.00033
Fr3 0.00016 -0.00015 -0.00024
Fr4 -0.00024 -0.00001 -0.00003
Fr5 -0.00015 -0.00005 0.00001
Fr6 -0.00031 -0.00004 0.00010
Fr7 0.00012 0.00009 0.00016
Fr8 0.00010 0.00034 0.00045
Fr9 0.00011 0.00348 -0.00036
Fr10 -0.00024 -0.00018 0.00023
Fr11 0.00229 -0.01422 0.00014
Fr12 0.00013 0.00057 -0.00051
Fr13 0.00005 0.00001 -0.00009
Fr14 0.00005 -0.00016 -0.00011
Fr15 0.00011 -0.00009 -0.00012
Fr16 -0.00007 -0.00005 -0.00003
Fr17 0.00036 -0.00009 -0.00003
Fr18 -0.00026 0.00014 0.00012
Fr19 -0.00014 0.00022 0.00003
Fr20 -0.00008 -0.00043 0.00098

Fr11 moved by 0.00315 -0.01466 -0.00016; energy -349715.429079
Hg1 0.00124 -0.00368 0.00471
Hg2 0.00067 -0.00198 -0.00191
Hg3 -0.00028 -0.00129 0.00017
Hg4 0.00045 -0.00468 -0.00203
Fr1 0.00028 0.00069 -0.00007
Fr2 -0.00005 0.00000 -0.00054
Fr3 0.00016 -0.00015 -0.00022
Fr4 -0.00025 0.00000 -0.00004
Fr5 -0.00015 -0.00005 0.00003
Fr6 -0.00031 -0.00006 0.00009
Fr7 0.00012 0.00009 0.00015
Fr8 0.00012 0.00038 0.00055
Fr9 -0.00013 -0.00409 0.00014
Fr10 -0.00025 0.00008 0.00029
Fr11 -0.00207 0.01453 -0.00071
Fr12 -0.00006 -0.00050 0.00054
Fr13 0.00005 -0.00001 -0.00013
Fr14 0.00005 -0.00017 -0.00006
Fr15 0.00011 -0.00009 -0.00012
Fr16 -0.00007 -0.00005 -0.00004
Fr17 0.00036 -0.00007 -0.00001
Fr18 -0.00026 0.00014 0.00007
Fr19 -0.00014 0.00020 0.00010
Fr20 0.00041 0.00077 -0.00097

Fr11 moved by 0.00023 -0.00113 0.01496; energy -349715.429072
Hg1 0.00037 -0.00283 0.00335
Hg2 0.00075 0.00102 0.00144
Hg3 -0.00024 -0.00134 0.00150
Hg4 -0.00039 0.00142 0.00097
Fr1 0.00004 0.00024 0.00323
Fr2 -0.00006 -0.00005 -0.00043
Fr3 0.00016 -0.00015 -0.00023
Fr4 -0.00024 -0.00001 -0.00003
Fr5 -0.00015 -0.00005 0.00002
Fr6 -0.00031 -0.00005 0.00009
Fr7 0.00012 0.00009 0.00014
Fr8 0.00011 0.00043 0.00056
Fr9 -0.00002 -0.00086 -0.00080
Fr10 -0.00024 -0.00018 0.00025
Fr11 -0.00013 0.00188 -0.01312
Fr12 0.00000 -0.00044 0.00044
Fr13 0.00006 0.00002 -0.00020
Fr14 0.00005 -0.00016 -0.00009
Fr15 0.00011 -0.00008 -0.00013
Fr16 -0.00007 -0.00005 -0.00004
Fr17 0.00035 -0.00008 -0.00001
Fr18 -0.00026 0.00014 0.00008
Fr19 -0.00014 0.00018 0.00006
Fr20 0.00014 0.00091 0.00297

Fr11 moved by -0.00023 0.00113 -0.01496; energy -349715.429098
Hg1 0.00008 0.00284 -0.00082
Hg2 0.00079 -0.00131 -0.00193
Hg3 -0.00007 0.00123 -0.00434
Hg4 -0.00078 -0.00127 0.00010
Fr1 0.00005 -0.00030 -0.00305
Fr2 -0.00005 -0.00001 -0.00045
Fr3 0.00016 -0.00015 -0.00023
Fr4 -0.00024 0.00000 -0.00003
Fr5 -0.00015 -0.00005 0.00002
Fr6 -0.00031 -0.00005 0.00010
Fr7 0.00012 0.00008 0.00016
Fr8 0.00010 0.00029 0.00044
Fr9 -0.00001 0.00022 0.00060
Fr10 -0.00024 0.00008 0.00026
Fr11 0.00024 -0.00148 0.01266
Fr12 0.00008 0.00052 -0.00040
Fr13 0.00004 -0.00003 -0.00001
Fr14 0.00005 -0.00017 -0.00007
Fr15 0.00011 -0.00009 -0.00010
Fr16 -0.00007 -0.00005 -0.00003
Fr17 0.00036 -0.00008 -0.00003
Fr18 -0.00026 0.00014 0.00011
Fr19 -0.00014 0.00024 0.00007
Fr20 0.00018 -0.00060 -0.00301

Fr12 moved by 0.01499 -0.00039 0.00031; energy -349715.429144
Hg1 0.00021 -0.00004 0.00129
Hg2 0.00608 -0.00067 -0.00019
Hg3 -0.00020 -0.00008 -0.00138
Hg4 -0.00074 0.00012 0.00054
Fr1 0.00026 -0.00015 0.00005
Fr2 0.00084 -0.00004 -0.00046
Fr3 0.00016 -0.00015 -0.00023
Fr4 -0.00024 -0.00001 -0.00004
Fr5 -0.00015 -0.00005 0.00002
Fr6 -0.00031 -0.00005 0.00009
Fr7 0.00012 0.00008 0.00015
Fr8 0.00011 0.00036 0.00051
Fr9 0.00086 -0.00035 -0.00010
Fr10 -0.00025 -0.00005 0.00025
Fr11 -0.00007 0.00035 -0.00029
Fr12 -0.00679 0.00058 -0.00003
Fr13 -0.00013 0.00001 -0.00011
Fr14 0.00005 -0.00017 -0.00008
Fr15 0.00011 -0.00009 -0.00012
Fr16 -0.00007 -0.00005 -0.00004
Fr17 0.00036 -0.00008 -0.00002
Fr18 -0.00026 0.00015 0.00009
Fr19 -0.00014 0.00021 0.00007
Fr20 0.00018 0.00017 0.00000

Fr12 moved by -0.01499 0.00039 -0.00031; energy -349715.429118
Hg1 0.00025 -0.00001 0.00130
Hg2 -0.00454 0.00007 -0.00038
Hg3 -0.00013 -0.00009 -0.00136
Hg4 -0.00045 0.00007 0.00052
Fr1 -0.00017 0.00010 0.00008
Fr2 -0.00095 -0.00003 -0.00042
Fr3 0.00015 -0.00015 -0.00024
Fr4 -0.00024 -0.00001 -0.00003
Fr5 -0.00015 -0.00005 0.00002
Fr6 -0.00031 -0.00005 0.00009
Fr7 0.00012 0.00009 0.00015
Fr8 0.00011 0.00036 0.00050
Fr9 -0.00090 -0.00030 -0.00012
Fr10 -0.00024 -0.00006 0.00027
Fr11 0.00018 0.00026 -0.00026
Fr12 0.00687 -0.00032 0.00008
Fr13 0.00023 -0.00001 -0.00011
Fr14 0.00004 -0.00017 -0.00008
Fr15 0.00011 -0.00009 -0.00011
Fr16 -0.00007 -0.00005 -0.00004
Fr17 0.00036 -0.00008 -0.00002
Fr18 -0.00026 0.00014 0.00009
Fr19 -0.00013 0.00021 0.00006
Fr20 0.00014 0.00016 0.00000

Fr12 moved by -0.00315 0.01466 0.00016; energy -349715.429061
Hg1 0.00025 -0.00002 0.00121
Hg2 -0.00052 0.00520 0.00052
Hg3 -0.00019 -0.00010 -0.00148
Hg4 -0.00052 0.00467 0.00495
Fr1 -0.00004 0.00349 0.00002
Fr2 -0.00022 0.00048 -0.00189
Fr3 0.00016 -0.00012 -0.00026
Fr4 -0.00025 -0.00001 -0.00003
Fr5 -0.00015 -0.00005 0.00002
Fr6 -0.00031 -0.00005 0.00009
Fr7 0.00012 0.00009 0.00015
Fr8 0.00011 0.00037 0.00048
Fr9 -0.00026 -0.00091 0.00063
Fr10 -0.00024 -0.00009 0.00021
Fr11 0.00015 0.00085 -0.00070
Fr12 0.00160 -0.01410 -0.00458
Fr13 0.00009 0.00022 0.00070
Fr14 0.00005 -0.00020 -0.00007
Fr15 0.00011 -0.00009 -0.00010
Fr16 -0.00007 -0.00006 -0.00003
Fr17 0.00036 -0.00008 -0.00002
Fr18 -0.00026 0.00014 0.00010
Fr19 -0.00013 0.00021 0.00005
Fr20 0.00016 0.00016 0.00005

Fr12 moved by 0.00315 -0.01466 -0.00016; energy -349715.429089
Hg1 0.00021 -0.00003 0.00133
Hg2 0.00215 -0.00578 -0.00106
Hg3 -0.00013 -0.00008 -0.00128
Hg4 -0.00067 -0.00468 -0.00402
Fr1 0.00012 -0.00355 0.00012
Fr2 0.00011 -0.00053 0.00101
Fr3 0.00015 -0.00018 -0.00021
Fr4 -0.00024 -0.00001 -0.00003
Fr5 -0.00015 -0.00005 0.00002
Fr6 -0.00031 -0.00004 0.00010
Fr7 0.00012 0.00008 0.00015
Fr8 0.00010 0.00035 0.00052
Fr9 0.00023 0.00028 -0.00083
Fr10 -0.00024 -0.00001 0.00031
Fr11 -0.00004 -0.00023 0.00014
Fr12 -0.00161 0.01451 0.00480
Fr13 0.00001 -0.00022 -0.00091
Fr14 0.00005 -0.00013 -0.00009
Fr15 0.00011 -0.00009 -0.00012
Fr16 -0.00007 -0.00005 -0.00004
Fr17 0.00036 -0.00008 -0.00002
Fr18 -0.00026 0.00014 0.00009
Fr19 -0.00014 0.00021 0.00008
Fr20 0.00016 0.00017 -0.00005

Fr12 moved by 0.00023 -0.00113 0.01496; energy -349715.429124
Hg1 0.00021 -0.00020 0.00140
Hg2 0.00093 0.00054 0.00032
Hg3 -0.00016 -0.00016 -0.00141
Hg4 -0.00052 0.00367 0.00322
Fr1 0.00006 0.00014 -0.00029
Fr2 -0.00013 -0.00194 0.00176
Fr3 0.00016 -0.00015 -0.00040
Fr4 -0.00025 0.00000 -0.00002
Fr5 -0.00015 -0.00005 0.00002
Fr6 -0.00031 -0.00005 0.00009
Fr7 0.00012 0.00009 0.00015
Fr8 0.00011 0.00035 0.00049
Fr9 -0.00001 0.00068 0.00289
Fr10 -0.00025 -0.00006 0.00017
Fr11 -0.00002 -0.00029 0.00013
Fr12 -0.00005 -0.00349 -0.00944
Fr13 0.00004 0.00071 0.00127
Fr14 0.00005 -0.00014 -0.00019
Fr15 0.00011 -0.00009 -0.00012
Fr16 -0.00007 -0.00006 -0.00004
Fr17 0.00036 -0.00008 -0.00002
Fr18 -0.00026 0.00014 0.00010
Fr19 -0.00014 0.00022 0.00007
Fr20 0.00017 0.00022 -0.00015

Fr12 moved by -0.00023 0.00113 -0.01496; energy -349715.429103
Hg1 0.00025 0.00017 0.00122
Hg2 0.00061 -0.00090 -0.00091
Hg3 -0.00017 -0.00001 -0.00126
Hg4 -0.00067 -0.00362 -0.00223
Fr1 0.00002 -0.00021 0.00043
Fr2 0.00002 0.00185 -0.00262
Fr3 0.00015 -0.00015 -0.00007
Fr4 -0.00024 -0.00001 -0.00004
Fr5 -0.00015 -0.00006 0.00002
Fr6 -0.00031 -0.00005 0.00009
Fr7 0.00012 0.00009 0.00015
Fr8 0.00011 0.00037 0.00051
Fr9 -0.00002 -0.00134 -0.00313
Fr10 -0.00024 -0.00004 0.00035
Fr11 0.00012 0.00090 -0.00069
Fr12 0.00013 0.00365 0.00949
Fr13 0.00006 -0.00069 -0.00145
Fr14 0.00005 -0.00019 0.00003
Fr15 0.00011 -0.00008 -0.00012
Fr16 -0.00007 -0.00005 -0.00003
Fr17 0.00036 -0.00008 -0.00002
Fr18 -0.00026 0.00014 0.00008
Fr19 -0.00014 0.00019 0.00006
Fr20 0.00016 0.00011 0.00014

Fr13 moved by 0.01499 -0.00039 0.00031; energy -349715.429176
Hg1 0.00024 -0.00003 0.00129
Hg2 0.00076 -0.00019 -0.00029
Hg3 -0.00016 -0.00010 -0.00135
Hg4 -0.00059 0.00009 0.00051
Fr1 0.00051 -0.00012 0.00020
Fr2 0.00019 0.00000 -0.00046
Fr3 0.00071 -0.00027 -0.00004
Fr4 -0.00024 -0.00001 -0.00003
Fr5 -0.00015 -0.00005 0.00002
Fr6 -0.00031 -0.00005 0.00009
Fr7 0.00012 0.00009 0.00016
Fr8 0.00011 0.00036 0.00050
Fr9 0.00000 -0.00031 -0.00010
Fr10 -0.00024 -0.00005 0.00026
Fr11 0.00005 0.00030 -0.00027
Fr12 -0.00014 0.00006 0.00002
Fr13 -0.00147 0.00026 -0.00034
Fr14 0.00049 -0.00027 -0.00017
Fr15 0.00010 -0.00008 -0.00011
Fr16 -0.00007 -0.00005 -0.00004
Fr17 0.00036 -0.00008 -0.00002
Fr18 -0.00026 0.00014 0.00009
Fr19 -0.00014 0.00021 0.00006
Fr20 0.00016 0.00017 0.00000

Fr13 moved by -0.01499 0.00039 -0.00031; energy -349715.429166
Hg1 0.00023 -0.00002 0.00132
Hg2 0.00079 -0.00023 -0.00027
Hg3 -0.00017 -0.00005 -0.00136
Hg4 -0.00059 0.00006 0.00050
Fr1 -0.00043 0.00006 -0.00007
Fr2 -0.00030 -0.00008 -0.00043
Fr3 -0.00039 -0.00004 -0.00042
Fr4 -0.00025 0.00000 -0.00004
Fr5 -0.00015 -0.00005 0.00002
Fr6 -0.00031 -0.00005 0.00009
Fr7 0.00012 0.00008 0.00015
Fr8 0.00011 0.00036 0.00050
Fr9 -0.00003 -0.00032 -0.00010
Fr10 -0.00025 -0.00005 0.00025
Fr11 0.00006 0.00030 -0.00028
Fr12 0.00022 0.00003 0.00002
Fr13 0.00157 -0.00025 0.00012
Fr14 -0.00039 -0.00005 0.00001
Fr15 0.00012 -0.00009 -0.00012
Fr16 -0.00007 -0.00005 -0.00003
Fr17 0.00036 -0.00008 -0.00002
Fr18 -0.00026 0.00014 0.00009
Fr19 -0.00013 0.00021 0.00006
Fr20 0.00016 0.00016 0.00000

Fr13 moved by -0.00315 0.01466 0.00016; energy -349715.429139
Hg1 0.00023 0.00002 0.00130
Hg2 0.00077 -0.00042 -0.00023
Hg3 -0.00017 -0.00010 -0.00137
Hg4 -0.00060 0.00002 0.00058
Fr1 -0.00009 0.00035 -0.00120
Fr2 0.00001 0.00326 -0.00017
Fr3 -0.00004 0.00011 -0.00157
Fr4 -0.00025 -0.00004 -0.00002
Fr5 -0.00015 -0.00005 0.00002
Fr6 -0.00031 -0.00005 0.00009
Fr7 0.00012 0.00009 0.00015
Fr8 0.00011 0.00036 0.00050
Fr9 -0.00002 -0.00031 -0.00013
Fr10 -0.00024 -0.00005 0.00025
Fr11 0.00005 0.00031 -0.00026
Fr12 0.00007 0.00026 0.00074
Fr13 0.00049 -0.00471 0.00001
Fr14 -0.00016 0.00062 0.00134
Fr15 0.00012 -0.00004 -0.00015
Fr16 -0.00007 -0.00005 -0.00004
Fr17 0.00036 -0.00008 -0.00002
Fr18 -0.00026 0.00014 0.00009
Fr19 -0.00014 0.00021 0.00006
Fr20 0.00016 0.00017 0.00001

Fr13 moved by 0.00315 -0.01466 -0.00016; energy -349715.429155
Hg1 0.00023 -0.00007 0.00126
Hg2 0.00077 0.00003 -0.00026
Hg3 -0.00016 -0.00007 -0.00140
Hg4 -0.00059 0.00014 0.00049
Fr1 0.00017 -0.00042 0.00132
Fr2 -0.00012 -0.00332 -0.00073
Fr3 0.00036 -0.00041 0.00111
Fr4 -0.00024 0.00003 -0.00005
Fr5 -0.00015 -0.00005 0.00002
Fr6 -0.00031 -0.00004 0.00010
Fr7 0.00012 0.00008 0.00015
Fr8 0.00011 0.00036 0.00050
Fr9 -0.00001 -0.00033 -0.00007
Fr10 -0.00024 -0.00005 0.00026
Fr11 0.00005 0.00029 -0.00030
Fr12 0.00000 -0.00018 -0.00071
Fr13 -0.00040 0.00470 -0.00022
Fr14 0.00025 -0.00094 -0.00149
Fr15 0.00010 -0.00013 -0.00008
Fr16 -0.00007 -0.00005 -0.00003
Fr17 0.00036 -0.00008 -0.00002
Fr18 -0.00026 0.00014 0.00010
Fr19 -0.00014 0.00021 0.00007
Fr20 0.00016 0.00017 -0.00001

Fr13 moved by 0.00023 -0.00113 0.01496; energy -349715.429134
Hg1 0.00024 -0.00002 0.00131
Hg2 0.00079 -0.00009 -0.00057
Hg3 -0.00017 -0.00010 -0.00136
Hg4 -0.00059 0.00014 0.00042
Fr1 0.00010 -0.00137 0.00191
Fr2 -0.00005 -0.00003 -0.00055
Fr3 0.00029 -0.00158 0.00195
Fr4 -0.00024 0.00003 -0.00012
Fr5 -0.00015 -0.00005 0.00002
Fr6 -0.00031 -0.00005 0.00009
Fr7 0.00012 0.00009 0.00015
Fr8 0.00010 0.00036 0.00051
Fr9 -0.00002 -0.00036 -0.00011
Fr10 -0.00024 -0.00005 0.00026
Fr11 0.00006 0.00032 -0.00038
Fr12 0.00003 0.00082 0.00137
Fr13 -0.00009 0.00052 -0.00571
Fr14 -0.00003 0.00117 0.00105
Fr15 0.00011 -0.00011 -0.00034
Fr16 -0.00007 -0.00006 -0.00004
Fr17 0.00036 -0.00008 -0.00002
Fr18 -0.00026 0.00014 0.00009
Fr19 -0.00014 0.00020 0.00007
Fr20 0.00016 0.00015 0.00000

Fr13 moved by -0.00023 0.00113 -0.01496; energy -349715.429146
Hg1 0.00023 -0.00003 0.00128
Hg2 0.00076 -0.00031 0.00003
Hg3 -0.00016 -0.00007 -0.00136
Hg4 -0.00060 0.00002 0.00061
Fr1 -0.00002 0.00133 -0.00180
Fr2 -0.00006 -0.00002 -0.00034
Fr3 0.00003 0.00125 -0.00239
Fr4 -0.00025 -0.00004 0.00006
Fr5 -0.00015 -0.00005 0.00002
Fr6 -0.00031 -0.00005 0.00010
Fr7 0.00012 0.00008 0.00015
Fr8 0.00011 0.00036 0.00049
Fr9 -0.00001 -0.00028 -0.00010
Fr10 -0.00025 -0.00005 0.00026
Fr11 0.00005 0.00028 -0.00018
Fr12 0.00005 -0.00076 -0.00137
Fr13 0.00019 -0.00052 0.00551
Fr14 0.00012 -0.00149 -0.00120
Fr15 0.00011 -0.00006 0.00011
Fr16 -0.00007 -0.00005 -0.00003
Fr17 0.00036 -0.00008 -0.00002
Fr18 -0.00026 0.00014 0.00009
Fr19 -0.00014 0.00021 0.00006
Fr20 0.00016 0.00018 0.00000

Fr14 moved by 0.01499 -0.00039 0.00031; energy -349715.429174
Hg1 0.00023 -0.00002 0.00130
Hg2 0.00077 -0.00019 -0.00031
Hg3 -0.00016 -0.00009 -0.00132
Hg4 -0.00059 0.00007 0.00051
Fr1 0.00003 -0.00003 0.00007
Fr2 0.00028 -0.00004 -0.00044
Fr3 0.00047 0.00014 -0.00021
Fr4 -0.00036 -0.00010 -0.00022
Fr5 -0.00015 -0.00005 0.00002
Fr6 -0.00031 -0.00005 0.00009
Fr7 0.00012 0.00009 0.00015
Fr8 0.00011 0.00036 0.00050
Fr9 -0.00001 -0.00032 -0.00010
Fr10 -0.00024 -0.00005 0.00026
Fr11 0.00006 0.00030 -0.00028
Fr12 0.00004 0.00004 0.00002
Fr13 0.00049 -0.00011 -0.00021
Fr14 -0.00122 -0.00021 0.00014
Fr15 0.00041 -0.00012 -0.00006
Fr16 -0.00007 -0.00005 -0.00004
Fr17 0.00036 -0.00008 -0.00002
Fr18 -0.00026 0.00014 0.00009
Fr19 -0.00014 0.00021 0.00006
Fr20 0.00016 0.00017 -0.00001

Fr14 moved by -0.01499 0.00039 -0.00031; energy -349715.429172
Hg1 0.00023 -0.00003 0.00128
Hg2 0.00077 -0.00019 -0.00028
Hg3 -0.00017 -0.00009 -0.00135
Hg4 -0.00059 0.00008 0.00053
Fr1 0.00005 -0.00004 0.00007
Fr2 -0.00039 -0.00002 -0.00046
Fr3 -0.00016 -0.00043 -0.00025
Fr4 -0.00013 0.00009 0.00016
Fr5 -0.00016 -0.00005 0.00002
Fr6 -0.00031 -0.00005 0.00010
Fr7 0.00012 0.00009 0.00015
Fr8 0.00011 0.00036 0.00050
Fr9 -0.00002 -0.00032 -0.00010
Fr10 -0.00024 -0.00005 0.00026
Fr11 0.00005 0.00030 -0.00028
Fr12 0.00003 0.00004 0.00001
Fr13 -0.00039 0.00010 -0.00001
Fr14 0.00131 -0.00013 -0.00029
Fr15 -0.00019 -0.00005 -0.00016
Fr16 -0.00007 -0.00005 -0.00004
Fr17 0.00036 -0.00008 -0.00002
Fr18 -0.00026 0.00014 0.00010
Fr19 -0.00014 0.00021 0.00006
Fr20 0.00016 0.00016 0.00000

Fr14 moved by -0.00315 0.01466 0.00016; energy -349715.429148
Hg1 0.00023 -0.00002 0.00129
Hg2 0.00077 -0.00019 -0.00026
Hg3 -0.00016 -0.00009 -0.00136
Hg4 -0.00059 0.00007 0.00050
Fr1 0.00005 0.00003 0.00006
Fr2 -0.00012 0.00008 -0.00110
Fr3 0.00045 0.00359 -0.00010
Fr4 -0.00032 0.00015 0.00070
Fr5 -0.00016 -0.00007 0.00002
Fr6 -0.00031 -0.00004 0.00008
Fr7 0.00012 0.00009 0.00015
Fr8 0.00011 0.00036 0.00051
Fr9 -0.00002 -0.00033 -0.00010
Fr10 -0.00024 -0.00006 0.00026
Fr11 0.00005 0.00031 -0.00028
Fr12 0.00004 0.00000 0.00004
Fr13 -0.00016 0.00078 0.00128
Fr14 0.00016 -0.00516 -0.00096
Fr15 0.00003 0.00009 -0.00084
Fr16 -0.00007 -0.00003 -0.00003
Fr17 0.00036 -0.00009 -0.00001
Fr18 -0.00026 0.00014 0.00009
Fr19 -0.00014 0.00021 0.00007
Fr20 0.00016 0.00017 0.00000

Fr14 moved by 0.00315 -0.01466 -0.00016; energy -349715.429143
Hg1 0.00023 -0.00003 0.00126
Hg2 0.00077 -0.00019 -0.00025
Hg3 -0.00017 -0.00009 -0.00139
Hg4 -0.00059 0.00008 0.00057
Fr1 0.00004 -0.00009 0.00007
Fr2 0.00001 -0.00014 0.00021
Fr3 -0.00015 -0.00389 -0.00036
Fr4 -0.00017 -0.00016 -0.00076
Fr5 -0.00015 -0.00003 0.00002
Fr6 -0.00031 -0.00006 0.00010
Fr7 0.00012 0.00008 0.00015
Fr8 0.00011 0.00036 0.00051
Fr9 -0.00002 -0.00032 -0.00010
Fr10 -0.00025 -0.00005 0.00026
Fr11 0.00005 0.00030 -0.00028
Fr12 0.00004 0.00007 -0.00001
Fr13 0.00026 -0.00078 -0.00151
Fr14 -0.00007 0.00483 0.00080
Fr15 0.00019 -0.00026 0.00062
Fr16 -0.00007 -0.00007 -0.00004
Fr17 0.00036 -0.00007 -0.00003
Fr18 -0.00026 0.00015 0.00009
Fr19 -0.00014 0.00020 0.00006
Fr20 0.00016 0.00017 0.00000

Fr14 moved by 0.00023 -0.00113 0.01496; energy -349715.429136
Hg1 0.00023 -0.00001 0.00130
Hg2 0.00077 -0.00023 -0.00022
Hg3 -0.00016 -0.00009 -0.00133
Hg4 -0.00059 0.00007 0.00050
Fr1 0.00004 -0.00005 -0.00018
Fr2 -0.00009 -0.00073 0.00091
Fr3 0.00016 -0.00022 -0.00053
Fr4 -0.00042 0.00064 0.00107
Fr5 -0.00015 -0.00005 -0.00002
Fr6 -0.00031 -0.00005 0.00010
Fr7 0.00012 0.00009 0.00016
Fr8 0.00011 0.00035 0.00050
Fr9 -0.00001 -0.00031 -0.00012
Fr10 -0.00025 -0.00006 0.00027
Fr11 0.00005 0.00027 -0.00029
Fr12 0.00005 0.00006 -0.00011
Fr13 -0.00001 0.00135 0.00102
Fr14 0.00031 -0.00058 -0.00403
Fr15 0.00012 -0.00084 0.00104
Fr16 -0.00007 -0.00005 -0.00017
Fr17 0.00036 -0.00008 -0.00002
Fr18 -0.00026 0.00015 0.00009
Fr19 -0.00014 0.00021 0.00006
Fr20 0.00016 0.00016 0.00001

Fr14 moved by -0.00023 0.00113 -0.01496; energy -349715.429170
Hg1 0.00024 -0.00003 0.00126
Hg2 0.00077 -0.00016 -0.00027
Hg3 -0.00016 -0.00009 -0.00143
Hg4 -0.00060 0.00008 0.00057
Fr1 0.00004 -0.00001 0.00030
Fr2 -0.00002 0.00069 -0.00182
Fr3 0.00016 -0.00009 0.00006
Fr4 -0.00006 -0.00064 -0.00111
Fr5 -0.00015 -0.00005 0.00006
Fr6 -0.00031 -0.00004 0.00009
Fr7 0.00012 0.00009 0.00014
Fr8 0.00011 0.00037 0.00051
Fr9 -0.00002 -0.00033 -0.00009
Fr10 -0.00024 -0.00005 0.00026
Fr11 0.00006 0.00033 -0.00027
Fr12 0.00003 0.00002 0.00012
Fr13 0.00011 -0.00137 -0.00124
Fr14 -0.00022 0.00025 0.00387
Fr15 0.00010 0.00065 -0.00126
Fr16 -0.00007 -0.00005 0.00010
Fr17 0.00035 -0.00009 -0.00002
Fr18 -0.00026 0.00014 0.00010
Fr19 -0.00013 0.00021 0.00007
Fr20 0.00016 0.00017 0.00000

Fr15 moved by 0.01499 -0.00039 0.00031; energy -349715.429177
Hg1 0.00023 -0.00002 0.00128
Hg2 0.00077 -0.00019 -0.00027
Hg3 -0.00016 -0.00009 -0.00137
Hg4 -0.00059 0.00008 0.00053
Fr1 0.00004 -0.00003 0.00006
Fr2 -0.00005 -0.00003 -0.00045
Fr3 0.00051 -0.00025 -0.00035
Fr4 -0.00007 0.00060 -0.00001
Fr5 0.00007 -0.00013 0.00014
Fr6 -0.00031 -0.00005 0.00009
Fr7 0.00012 0.00009 0.00015
Fr8 0.00011 0.00036 0.00051
Fr9 -0.00002 -0.00032 -0.00010
Fr10 -0.00024 -0.00005 0.00026
Fr11 0.00005 0.00030 -0.00028
Fr12 0.00004 0.00004 0.00001
Fr13 0.00004 0.00000 -0.00011
Fr14 0.00035 -0.00020 -0.00004
Fr15 -0.00108 -0.00035 0.00007
Fr16 0.00007 -0.00019 -0.00028
Fr17 0.00035 -0.00008 -0.00002
Fr18 -0.00026 0.00014 0.00009
Fr19 -0.00014 0.00021 0.00007
Fr20 0.00016 0.00017 0.00000

Fr15 moved by -0.01499 0.00039 -0.00031; energy -349715.429171
Hg1 0.00023 -0.00003 0.00126
Hg2 0.00077 -0.00020 -0.00022
Hg3 -0.00017 -0.00008 -0.00141
Hg4 -0.00059 0.00007 0.00055
Fr1 0.00004 -0.00003 0.00006
Fr2 -0.00006 -0.00003 -0.00045
Fr3 -0.00020 -0.00006 -0.00012
Fr4 -0.00042 -0.00061 -0.00005
Fr5 -0.00038 0.00002 -0.00009
Fr6 -0.00031 -0.00005 0.00009
Fr7 0.00012 0.00009 0.00015
Fr8 0.00011 0.00036 0.00050
Fr9 -0.00002 -0.00032 -0.00010
Fr10 -0.00024 -0.00005 0.00026
Fr11 0.00005 0.00030 -0.00028
Fr12 0.00004 0.00004 0.00001
Fr13 0.00006 0.00000 -0.00010
Fr14 -0.00025 -0.00013 -0.00013
Fr15 0.00130 0.00017 -0.00030
Fr16 -0.00021 0.00009 0.00021
Fr17 0.00036 -0.00008 -0.00002
Fr18 -0.00026 0.00014 0.00010
Fr19 -0.00014 0.00021 0.00006
Fr20 0.00016 0.00017 0.00001

Fr15 moved by -0.00315 0.01466 0.00016; energy -349715.429152
Hg1 0.00023 -0.00003 0.00130
Hg2 0.00078 -0.00020 -0.00031
Hg3 -0.00016 -0.00008 -0.00134
Hg4 -0.00059 0.00007 0.00053
Fr1 0.00004 -0.00003 0.00007
Fr2 -0.00006 -0.00004 -0.00044
Fr3 -0.00003 0.00027 0.00090
Fr4 0.00040 0.00385 0.00003
Fr5 -0.00026 0.00014 -0.00070
Fr6 -0.00031 -0.00006 0.00009
Fr7 0.00012 0.00009 0.00015
Fr8 0.00011 0.00036 0.00051
Fr9 -0.00001 -0.00031 -0.00010
Fr10 -0.00025 -0.00005 0.00026
Fr11 0.00005 0.00030 -0.00027
Fr12 0.00004 0.00004 0.00001
Fr13 0.00006 0.00004 -0.00013
Fr14 -0.00003 0.00001 -0.00079
Fr15 0.00000 -0.00500 -0.00074
Fr16 -0.00024 0.00016 0.00085
Fr17 0.00036 -0.00006 -0.00002
Fr18 -0.00026 0.00014 0.00010
Fr19 -0.00014 0.00020 0.00006
Fr20 0.00016 0.00016 0.00000

Fr15 moved by 0.00315 -0.01466 -0.00016; energy -349715.429141
Hg1 0.00024 -0.00002 0.00126
Hg2 0.00077 -0.00020 -0.00024
Hg3 -0.00017 -0.00009 -0.00138
Hg4 -0.00059 0.00008 0.00054
Fr1 0.00005 -0.00003 0.00006
Fr2 -0.00005 -0.00002 -0.00044
Fr3 0.00035 -0.00058 -0.00138
Fr4 -0.00089 -0.00387 -0.00009
Fr5 -0.00005 -0.00024 0.00074
Fr6 -0.00031 -0.00003 0.00009
Fr7 0.00012 0.00008 0.00016
Fr8 0.00011 0.00036 0.00050
Fr9 -0.00002 -0.00033 -0.00011
Fr10 -0.00024 -0.00005 0.00026
Fr11 0.00005 0.00030 -0.00028
Fr12 0.00004 0.00004 0.00002
Fr13 0.00004 -0.00005 -0.00008
Fr14 0.00012 -0.00035 0.00062
Fr15 0.00022 0.00483 0.00051
Fr16 0.00010 -0.00026 -0.00091
Fr17 0.00035 -0.00010 -0.00002
Fr18 -0.00026 0.00015 0.00008
Fr19 -0.00014 0.00021 0.00007
Fr20 0.00016 0.00017 0.00000

Fr15 moved by 0.00023 -0.00113 0.01496; energy -349715.429151
Hg1 0.00023 -0.00004 0.00133
Hg2 0.00077 -0.00019 -0.00027
Hg3 -0.00016 -0.00010 -0.00132
Hg4 -0.00059 0.00008 0.00047
Fr1 0.00004 -0.00004 0.00008
Fr2 -0.00005 -0.00001 -0.00047
Fr3 0.00006 0.00091 0.00090
Fr4 -0.00028 -0.00017 -0.00031
Fr5 -0.00007 -0.00078 0.00106
Fr6 -0.00031 -0.00005 0.00006
Fr7 0.00012 0.00008 0.00015
Fr8 0.00011 0.00036 0.00051
Fr9 -0.00001 -0.00032 -0.00011
Fr10 -0.00024 -0.00005 0.00026
Fr11 0.00005 0.00030 -0.00029
Fr12 0.00004 0.00005 0.00002
Fr13 0.00006 -0.00003 -0.00033
Fr14 0.00006 -0.00093 0.00106
Fr15 0.00037 -0.00025 -0.00398
Fr16 -0.00030 0.00073 0.00123
Fr17 0.00036 -0.00008 -0.00019
Fr18 -0.00026 0.00015 0.00009
Fr19 -0.00014 0.00021 0.00006
Fr20 0.00016 0.00016 -0.00001

Fr15 moved by -0.00023 0.00113 -0.01496; energy -349715.429157
Hg1 0.00023 -0.00002 0.00127
Hg2 0.00077 -0.00018 -0.00026
Hg3 -0.00016 -0.00010 -0.00141
Hg4 -0.00059 0.00008 0.00055
Fr1 0.00004 -0.00003 0.00005
Fr2 -0.00006 -0.00005 -0.00042
Fr3 0.00025 -0.00123 -0.00137
Fr4 -0.00020 0.00016 0.00025
Fr5 -0.00024 0.00066 -0.00100
Fr6 -0.00031 -0.00004 0.00012
Fr7 0.00012 0.00010 0.00014
Fr8 0.00011 0.00036 0.00050
Fr9 -0.00002 -0.00032 -0.00010
Fr10 -0.00024 -0.00005 0.00026
Fr11 0.00006 0.00030 -0.00027
Fr12 0.00004 0.00003 0.00001
Fr13 0.00004 0.00003 0.00012
Fr14 0.00003 0.00061 -0.00123
Fr15 -0.00015 0.00008 0.00375
Fr16 0.00016 -0.00081 -0.00128
Fr17 0.00035 -0.00008 0.00014
Fr18 -0.00026 0.00013 0.00009
Fr19 -0.00014 0.00021 0.00007
Fr20 0.00016 0.00017 0.00000

Fr16 moved by 0.01499 -0.00039 0.00031; energy -349715.429176
Hg1 0.00023 -0.00002 0.00134
Hg2 0.00078 -0.00022 -0.00028
Hg3 -0.00017 -0.00005 -0.00137
Hg4 -0.00059 0.00007 0.00048
Fr1 0.00004 -0.00003 0.00007
Fr2 -0.00006 -0.00003 -0.00044
Fr3 0.00016 -0.00016 -0.00023
Fr4 -0.00007 -0.00020 0.00028
Fr5 -0.00002 0.00066 0.00003
Fr6 -0.00015 -0.00018 -0.00014
Fr7 0.00012 0.00009 0.00015
Fr8 0.00011 0.00036 0.00050
Fr9 -0.00002 -0.00032 -0.00010
Fr10 -0.00024 -0.00005 0.00026
Fr11 0.00005 0.00030 -0.00028
Fr12 0.00004 0.00004 0.00001
Fr13 0.00005 0.00000 -0.00010
Fr14 0.00005 -0.00016 -0.00008
Fr15 0.00025 -0.00022 -0.00036
Fr16 -0.00084 -0.00010 -0.00019
Fr17 0.00052 -0.00028 0.00029
Fr18 -0.00026 0.00014 0.00009
Fr19 -0.00014 0.00021 0.00006
Fr20 0.00016 0.00017 0.00000

Fr16 moved by -0.01499 0.00039 -0.00031; energy -349715.429178
Hg1 0.00023 -0.00003 0.00128
Hg2 0.00077 -0.00020 -0.00024
Hg3 -0.00016 -0.00008 -0.00138
Hg4 -0.00059 0.00007 0.00052
Fr1 0.00004 -0.00003 0.00007
Fr2 -0.00006 -0.00003 -0.00044
Fr3 0.00015 -0.00015 -0.00024
Fr4 -0.00041 0.00019 -0.00035
Fr5 -0.00029 -0.00076 0.00001
Fr6 -0.00046 0.00008 0.00033
Fr7 0.00012 0.00008 0.00015
Fr8 0.00011 0.00036 0.00050
Fr9 -0.00002 -0.00032 -0.00010
Fr10 -0.00024 -0.00005 0.00026
Fr11 0.00005 0.00030 -0.00028
Fr12 0.00004 0.00004 0.00002
Fr13 0.00005 0.00000 -0.00011
Fr14 0.00005 -0.00017 -0.00008
Fr15 -0.00003 0.00004 0.00012
Fr16 0.00070 0.00000 0.00012
Fr17 0.00019 0.00012 -0.00033
Fr18 -0.00027 0.00015 0.00009
Fr19 -0.00014 0.00020 0.00006
Fr20 0.00016 0.00017 0.00000

Fr16 moved by -0.00315 0.01466 0.00016; energy -349715.429146
Hg1 0.00023 -0.00002 0.00132
Hg2 0.00077 -0.00020 -0.00030
Hg3 -0.00017 -0.00009 -0.00130
Hg4 -0.00059 0.00009 0.00048
Fr1 0.00004 -0.00003 0.00007
Fr2 -0.00006 -0.00003 -0.00044
Fr3 0.00015 -0.00018 -0.00022
Fr4 -0.00043 0.00037 -0.00124
Fr5 0.00062 0.00385 0.00015
Fr6 -0.00049 0.00016 0.00094
Fr7 0.00012 0.00010 0.00015
Fr8 0.00011 0.00036 0.00051
Fr9 -0.00002 -0.00032 -0.00011
Fr10 -0.00024 -0.00005 0.00026
Fr11 0.00005 0.00031 -0.00028
Fr12 0.00004 0.00003 0.00001
Fr13 0.00005 0.00000 -0.00011
Fr14 0.00005 -0.00015 -0.00008
Fr15 -0.00007 0.00012 0.00072
Fr16 -0.00010 -0.00509 0.00053
Fr17 0.00017 0.00030 -0.00123
Fr18 -0.00027 0.00011 0.00011
Fr19 -0.00013 0.00021 0.00006
Fr20 0.00016 0.00016 -0.00001

Fr16 moved by 0.00315 -0.01466 -0.00016; energy -349715.429146
Hg1 0.00023 -0.00003 0.00128
Hg2 0.00077 -0.00019 -0.00027
Hg3 -0.00016 -0.00008 -0.00139
Hg4 -0.00059 0.00007 0.00054
Fr1 0.00004 -0.00003 0.00006
Fr2 -0.00005 -0.00003 -0.00044
Fr3 0.00017 -0.00012 -0.00025
Fr4 -0.00006 -0.00038 0.00117
Fr5 -0.00093 -0.00395 -0.00011
Fr6 -0.00013 -0.00026 -0.00075
Fr7 0.00012 0.00007 0.00014
Fr8 0.00011 0.00036 0.00050
Fr9 -0.00001 -0.00032 -0.00010
Fr10 -0.00025 -0.00005 0.00025
Fr11 0.00005 0.00030 -0.00028
Fr12 0.00004 0.00005 0.00002
Fr13 0.00005 0.00000 -0.00010
Fr14 0.00005 -0.00018 -0.00008
Fr15 0.00029 -0.00029 -0.00096
Fr16 -0.00004 0.00499 -0.00060
Fr17 0.00054 -0.00046 0.00120
Fr18 -0.00025 0.00017 0.00008
Fr19 -0.00014 0.00021 0.00007
Fr20 0.00016 0.00017 0.00000

Fr16 moved by 0.00023 -0.00113 0.01496; energy -349715.429143
Hg1 0.00023 -0.00005 0.00133
Hg2 0.00077 -0.00017 -0.00031
Hg3 -0.00016 -0.00008 -0.00133
Hg4 -0.00059 0.00007 0.00050
Fr1 0.00004 -0.00003 0.00007
Fr2 -0.00006 -0.00002 -0.00044
Fr3 0.00017 -0.00014 -0.00031
Fr4 0.00001 -0.00121 0.00165
Fr5 -0.00018 -0.00031 -0.00028
Fr6 -0.00054 0.00078 0.00137
Fr7 0.00012 0.00009 0.00001
Fr8 0.00011 0.00037 0.00050
Fr9 -0.00001 -0.00032 -0.00010
Fr10 -0.00025 -0.00005 0.00026
Fr11 0.00005 0.00030 -0.00028
Fr12 0.00004 0.00005 0.00001
Fr13 0.00005 -0.00001 -0.00011
Fr14 0.00005 -0.00016 -0.00021
Fr15 -0.00012 0.00072 0.00113
Fr16 -0.00010 0.00096 -0.00522
Fr17 0.00061 -0.00131 0.00169
Fr18 -0.00025 0.00015 0.00002
Fr19 -0.00014 0.00020 0.00006
Fr20 0.00016 0.00017 0.00000

Fr16 moved by -0.00023 0.00113 -0.01496; energy -349715.429144
Hg1 0.00023 -0.00001 0.00126
Hg2 0.00077 -0.00021 -0.00023
Hg3 -0.00017 -0.00010 -0.00139
Hg4 -0.00059 0.00008 0.00053
Fr1 0.00004 -0.00003 0.00006
Fr2 -0.00005 -0.00004 -0.00045
Fr3 0.00015 -0.00016 -0.00016
Fr4 -0.00050 0.00123 -0.00174
Fr5 -0.00012 0.00021 0.00032
Fr6 -0.00008 -0.00086 -0.00117
Fr7 0.00012 0.00008 0.00028
Fr8 0.00011 0.00035 0.00051
Fr9 -0.00002 -0.00032 -0.00010
Fr10 -0.00024 -0.00006 0.00026
Fr11 0.00005 0.00030 -0.00028
Fr12 0.00004 0.00003 0.00002
Fr13 0.00005 0.00000 -0.00010
Fr14 0.00004 -0.00017 0.00006
Fr15 0.00035 -0.00091 -0.00138
Fr16 -0.00004 -0.00107 0.00515
Fr17 0.00011 0.00113 -0.00170
Fr18 -0.00027 0.00013 0.00017
Fr19 -0.00013 0.00021 0.00007
Fr20 0.00016 0.00017 0.00001

Fr17 moved by 0.01499 -0.00039 0.00031; energy -349715.429182
Hg1 0.00023 -0.00002 0.00125
Hg2 0.00077 -0.00018 -0.00024
Hg3 -0.00016 -0.00009 -0.00139
Hg4 -0.00059 0.00007 0.00056
Fr1 0.00004 -0.00004 0.00007
Fr2 -0.00006 -0.00003 -0.00045
Fr3 0.00016 -0.00015 -0.00023
Fr4 -0.00024 -0.00001 -0.00003
Fr5 0.00016 -0.00016 -0.00015
Fr6 -0.00014 0.00056 0.00009
Fr7 0.00002 0.00000 -0.00004
Fr8 0.00011 0.00036 0.00050
Fr9 -0.00001 -0.00032 -0.00010
Fr10 -0.00024 -0.00004 0.00026
Fr11 0.00005 0.00030 -0.00028
Fr12 0.00004 0.00004 0.00002
Fr13 0.00005 0.00000 -0.00011
Fr14 0.00005 -0.00017 -0.00007
Fr15 0.00011 -0.00008 -0.00011
Fr16 0.00010 -0.00024 0.00027
Fr17 -0.00050 -0.00012 -0.00028
Fr18 0.00003 -0.00004 0.00039
Fr19 -0.00013 0.00020 0.00007
Fr20 0.00016 0.00016 -0.00001

Fr17 moved by -0.01499 0.00039 -0.00031; energy -349715.429170
Hg1 0.00023 -0.00002 0.00125
Hg2 0.00076 -0.00019 -0.00024
Hg3 -0.00016 -0.00009 -0.00139
Hg4 -0.00059 0.00008 0.00056
Fr1 0.00004 -0.00004 0.00007
Fr2 -0.00005 -0.00003 -0.00044
Fr3 0.00016 -0.00015 -0.00023
Fr4 -0.00025 0.00000 -0.00003
Fr5 -0.00047 0.00006 0.00018
Fr6 -0.00048 -0.00065 0.00009
Fr7 0.00023 0.00018 0.00034
Fr8 0.00010 0.00036 0.00051
Fr9 -0.00002 -0.00032 -0.00010
Fr10 -0.00024 -0.00005 0.00026
Fr11 0.00005 0.00030 -0.00028
Fr12 0.00004 0.00004 0.00001
Fr13 0.00005 0.00000 -0.00011
Fr14 0.00005 -0.00017 -0.00008
Fr15 0.00011 -0.00009 -0.00011
Fr16 -0.00023 0.00014 -0.00034
Fr17 0.00121 -0.00004 0.00024
Fr18 -0.00056 0.00032 -0.00020
Fr19 -0.00014 0.00021 0.00006
Fr20 0.00016 0.00017 0.00000

Fr17 moved by -0.00315 0.01466 0.00016; energy -349715.429135
Hg1 0.00023 -0.00002 0.00128
Hg2 0.00077 -0.00020 -0.00027
Hg3 -0.00017 -0.00008 -0.00133
Hg4 -0.00059 0.00008 0.00052
Fr1 0.00005 -0.00004 0.00007
Fr2 -0.00005 -0.00004 -0.00044
Fr3 0.00016 -0.00014 -0.00024
Fr4 -0.00025 -0.00004 -0.00003
Fr5 -0.00034 0.00024 0.00104
Fr6 0.00035 0.00382 0.00022
Fr7 0.00004 0.00025 0.00085
Fr8 0.00011 0.00038 0.00051
Fr9 -0.00002 -0.00032 -0.00011
Fr10 -0.00024 -0.00005 0.00025
Fr11 0.00005 0.00030 -0.00028
Fr12 0.00004 0.00004 0.00002
Fr13 0.00005 0.00000 -0.00010
Fr14 0.00005 -0.00017 -0.00008
Fr15 0.00011 -0.00007 -0.00011
Fr16 -0.00026 0.00033 -0.00124
Fr17 0.00036 -0.00504 0.00050
Fr18 -0.00045 0.00045 -0.00110
Fr19 -0.00014 0.00017 0.00009
Fr20 0.00016 0.00017 0.00000

Fr17 moved by 0.00315 -0.01466 -0.00016; energy -349715.429157
Hg1 0.00023 -0.00003 0.00127
Hg2 0.00078 -0.00020 -0.00023
Hg3 -0.00016 -0.00008 -0.00142
Hg4 -0.00060 0.00007 0.00055
Fr1 0.00004 -0.00003 0.00006
Fr2 -0.00006 -0.00003 -0.00044
Fr3 0.00016 -0.00016 -0.00023
Fr4 -0.00024 0.00003 -0.00003
Fr5 0.00004 -0.00034 -0.00101
Fr6 -0.00098 -0.00391 -0.00003
Fr7 0.00021 -0.00007 -0.00055
Fr8 0.00011 0.00034 0.00050
Fr9 -0.00002 -0.00032 -0.00010
Fr10 -0.00025 -0.00005 0.00027
Fr11 0.00006 0.00031 -0.00028
Fr12 0.00004 0.00004 0.00001
Fr13 0.00005 -0.00001 -0.00011
Fr14 0.00005 -0.00016 -0.00008
Fr15 0.00011 -0.00011 -0.00012
Fr16 0.00012 -0.00043 0.00116
Fr17 0.00036 0.00488 -0.00054
Fr18 -0.00007 -0.00016 0.00129
Fr19 -0.00013 0.00025 0.00004
Fr20 0.00016 0.00017 0.00000

Fr17 moved by 0.00023 -0.00113 0.01496; energy -349715.429140
Hg1 0.00023 -0.00002 0.00129
Hg2 0.00077 -0.00020 -0.00026
Hg3 -0.00016 -0.00009 -0.00137
Hg4 -0.00059 0.00009 0.00050
Fr1 0.00004 -0.00003 0.00007
Fr2 -0.00006 -0.00003 -0.00045
Fr3 0.00016 -0.00016 -0.00024
Fr4 -0.00024 0.00000 -0.00010
Fr5 -0.00030 0.00095 0.00137
Fr6 -0.00033 -0.00027 -0.00019
Fr7 -0.00008 0.00078 0.00127
Fr8 0.00011 0.00037 0.00041
Fr9 -0.00002 -0.00032 -0.00010
Fr10 -0.00024 -0.00005 0.00025
Fr11 0.00006 0.00030 -0.00027
Fr12 0.00004 0.00004 0.00002
Fr13 0.00005 0.00000 -0.00011
Fr14 0.00005 -0.00016 -0.00008
Fr15 0.00011 -0.00009 -0.00028
Fr16 0.00019 -0.00127 0.00164
Fr17 0.00023 0.00086 -0.00532
Fr18 -0.00003 -0.00108 0.00198
Fr19 -0.00013 0.00023 -0.00003
Fr20 0.00016 0.00016 0.00001

Fr17 moved by -0.00023 0.00113 -0.01496; energy -349715.429145
Hg1 0.00023 -0.00003 0.00131
Hg2 0.00077 -0.00020 -0.00031
Hg3 -0.00016 -0.00007 -0.00132
Hg4 -0.00059 0.00007 0.00052
Fr1 0.00004 -0.00003 0.00006
Fr2 -0.00006 -0.00003 -0.00044
Fr3 0.00016 -0.00014 -0.00023
Fr4 -0.00025 -0.00001 0.00004
Fr5 0.00000 -0.00106 -0.00134
Fr6 -0.00029 0.00018 0.00037
Fr7 0.00032 -0.00059 -0.00095
Fr8 0.00010 0.00035 0.00060
Fr9 -0.00001 -0.00032 -0.00011
Fr10 -0.00025 -0.00006 0.00026
Fr11 0.00005 0.00030 -0.00029
Fr12 0.00004 0.00004 0.00001
Fr13 0.00005 0.00000 -0.00011
Fr14 0.00005 -0.00018 -0.00008
Fr15 0.00011 -0.00009 0.00005
Fr16 -0.00033 0.00119 -0.00174
Fr17 0.00049 -0.00102 0.00528
Fr18 -0.00049 0.00134 -0.00176
Fr19 -0.00014 0.00019 0.00016
Fr20 0.00017 0.00017 -0.00001

Fr18 moved by 0.01499 -0.00039 0.00031; energy -349715.429167
Hg1 0.00023 -0.00003 0.00126
Hg2 0.00076 -0.00017 -0.00023
Hg3 -0.00016 -0.00011 -0.00140
Hg4 -0.00058 0.00008 0.00055
Fr1 0.00004 -0.00003 0.00006
Fr2 -0.00006 -0.00003 -0.00044
Fr3 0.00016 -0.00015 -0.00023
Fr4 -0.00024 -0.00001 -0.00003
Fr5 -0.00016 -0.00005 0.00002
Fr6 0.00005 -0.00015 -0.00003
Fr7 0.00043 0.00039 0.00016
Fr8 -0.00005 0.00034 0.00045
Fr9 -0.00002 -0.00032 -0.00010
Fr10 -0.00024 -0.00006 0.00026
Fr11 0.00005 0.00031 -0.00028
Fr12 0.00004 0.00004 0.00002
Fr13 0.00005 0.00000 -0.00011
Fr14 0.00005 -0.00017 -0.00008
Fr15 0.00011 -0.00009 -0.00011
Fr16 -0.00007 -0.00006 -0.00003
Fr17 0.00065 -0.00024 0.00026
Fr18 -0.00162 0.00025 -0.00026
Fr19 0.00040 0.00008 0.00028
Fr20 0.00017 0.00017 0.00000

Fr18 moved by -0.01499 0.00039 -0.00031; energy -349715.429178
Hg1 0.00023 -0.00002 0.00131
Hg2 0.00078 -0.00021 -0.00029
Hg3 -0.00016 -0.00007 -0.00133
Hg4 -0.00060 0.00007 0.00049
Fr1 0.00004 -0.00003 0.00007
Fr2 -0.00006 -0.00003 -0.00044
Fr3 0.00016 -0.00015 -0.00023
Fr4 -0.00024 -0.00001 -0.00003
Fr5 -0.00015 -0.00005 0.00002
Fr6 -0.00067 0.00005 0.00020
Fr7 -0.00019 -0.00020 0.00014
Fr8 0.00027 0.00038 0.00055
Fr9 -0.00001 -0.00032 -0.00010
Fr10 -0.00024 -0.00005 0.00026
Fr11 0.00006 0.00030 -0.00028
Fr12 0.00004 0.00004 0.00001
Fr13 0.00005 0.00000 -0.00010
Fr14 0.00005 -0.00017 -0.00008
Fr15 0.00011 -0.00009 -0.00012
Fr16 -0.00007 -0.00005 -0.00004
Fr17 0.00006 0.00008 -0.00030
Fr18 0.00109 0.00002 0.00044
Fr19 -0.00068 0.00033 -0.00014
Fr20 0.00015 0.00016 0.00000

Fr18 moved by -0.00315 0.01466 0.00016; energy -349715.429156
Hg1 0.00023 -0.00004 0.00129
Hg2 0.00077 -0.00019 -0.00025
Hg3 -0.00016 -0.00007 -0.00139
Hg4 -0.00059 0.00007 0.00054
Fr1 0.00004 -0.00003 0.00006
Fr2 -0.00005 -0.00003 -0.00044
Fr3 0.00016 -0.00015 -0.00023
Fr4 -0.00024 0.00000 -0.00004
Fr5 -0.00015 -0.00002 0.00002
Fr6 -0.00049 0.00037 0.00121
Fr7 0.00044 0.00384 0.00037
Fr8 0.00012 0.00044 0.00093
Fr9 -0.00002 -0.00032 -0.00010
Fr10 -0.00025 -0.00008 0.00027
Fr11 0.00005 0.00030 -0.00028
Fr12 0.00004 0.00004 0.00002
Fr13 0.00005 -0.00001 -0.00011
Fr14 0.00005 -0.00017 -0.00008
Fr15 0.00011 -0.00009 -0.00011
Fr16 -0.00008 -0.00008 -0.00003
Fr17 0.00016 0.00022 -0.00121
Fr18 -0.00001 -0.00468 0.00089
Fr19 -0.00033 0.00049 -0.00131
Fr20 0.00016 0.00020 0.00000

Fr18 moved by 0.00315 -0.01466 -0.00016; energy -349715.429138
Hg1 0.00024 0.00001 0.00128
Hg2 0.00078 -0.00021 -0.00020
Hg3 -0.00018 -0.00009 -0.00142
Hg4 -0.00060 0.00007 0.00053
Fr1 0.00005 -0.00003 0.00007
Fr2 -0.00006 -0.00003 -0.00044
Fr3 0.00016 -0.00016 -0.00023
Fr4 -0.00024 -0.00001 -0.00002
Fr5 -0.00016 -0.00008 0.00003
Fr6 -0.00012 -0.00047 -0.00103
Fr7 -0.00020 -0.00366 -0.00006
Fr8 0.00010 0.00028 0.00008
Fr9 -0.00001 -0.00032 -0.00011
Fr10 -0.00024 -0.00002 0.00025
Fr11 0.00005 0.00031 -0.00028
Fr12 0.00004 0.00004 0.00001
Fr13 0.00005 0.00000 -0.00010
Fr14 0.00005 -0.00016 -0.00008
Fr15 0.00011 -0.00008 -0.00012
Fr16 -0.00006 -0.00002 -0.00004
Fr17 0.00055 -0.00038 0.00117
Fr18 -0.00051 0.00496 -0.00071
Fr19 0.00006 -0.00007 0.00144
Fr20 0.00016 0.00014 0.00000

Fr18 moved by 0.00023 -0.00113 0.01496; energy -349715.429145
Hg1 0.00023 -0.00004 0.00137
Hg2 0.00077 -0.00021 -0.00033
Hg3 -0.00016 -0.00004 -0.00130
Hg4 -0.00059 0.00006 0.00048
Fr1 0.00004 -0.00003 0.00007
Fr2 -0.00005 -0.00003 -0.00044
Fr3 0.00016 -0.00015 -0.00023
Fr4 -0.00024 -0.00001 -0.00003
Fr5 -0.00015 -0.00006 -0.00017
Fr6 -0.00041 0.00104 0.00124
Fr7 0.00013 -0.00007 -0.00015
Fr8 0.00005 0.00080 0.00125
Fr9 -0.00001 -0.00033 -0.00010
Fr10 -0.00024 -0.00004 0.00014
Fr11 0.00005 0.00032 -0.00029
Fr12 0.00004 0.00005 0.00002
Fr13 0.00005 0.00000 -0.00011
Fr14 0.00005 -0.00016 -0.00009
Fr15 0.00011 -0.00008 -0.00012
Fr16 -0.00007 -0.00003 -0.00011
Fr17 0.00060 -0.00128 0.00184
Fr18 -0.00050 0.00135 -0.00501
Fr19 0.00000 -0.00121 0.00224
Fr20 0.00017 0.00014 -0.00017

Fr18 moved by -0.00023 0.00113 -0.01496; energy -349715.429142
Hg1 0.00023 -0.00001 0.00123
Hg2 0.00077 -0.00020 -0.00024
Hg3 -0.00016 -0.00012 -0.00139
Hg4 -0.00059 0.00009 0.00054
Fr1 0.00004 -0.00004 0.00006
Fr2 -0.00006 -0.00004 -0.00045
Fr3 0.00016 -0.00015 -0.00023
Fr4 -0.00024 0.00000 -0.00003
Fr5 -0.00016 -0.00004 0.00021
Fr6 -0.00021 -0.00115 -0.00107
Fr7 0.00011 0.00024 0.00045
Fr8 0.00017 -0.00007 -0.00023
Fr9 -0.00002 -0.00031 -0.00011
Fr10 -0.00024 -0.00007 0.00038
Fr11 0.00005 0.00027 -0.00027
Fr12 0.00004 0.00004 0.00001
Fr13 0.00005 0.00001 -0.00011
Fr14 0.00005 -0.00017 -0.00007
Fr15 0.00011 -0.00009 -0.00011
Fr16 -0.00007 -0.00007 0.00004
Fr17 0.00011 0.00114 -0.00190
Fr18 -0.00002 -0.00105 0.00519
Fr19 -0.00027 0.00159 -0.00209
Fr20 0.00015 0.00019 0.00017

Fr19 moved by 0.01499 -0.00039 0.00031; energy -349715.429164
Hg1 0.00023 -0.00002 0.00131
Hg2 0.00077 -0.00020 -0.00033
Hg3 -0.00017 -0.00009 -0.00131
Hg4 -0.00058 0.00008 0.00049
Fr1 0.00004 -0.00003 0.00007
Fr2 -0.00005 -0.00003 -0.00044
Fr3 0.00016 -0.00015 -0.00023
Fr4 -0.00024 -0.00001 -0.00003
Fr5 -0.00015 -0.00005 0.00002
Fr6 -0.00032 -0.00004 0.00010
Fr7 0.00056 -0.00003 0.00006
Fr8 0.00035 0.00042 0.00049
Fr9 -0.00002 -0.00032 -0.00010
Fr10 0.00022 -0.00015 0.00041
Fr11 0.00007 0.00030 -0.00028
Fr12 0.00004 0.00004 0.00002
Fr13 0.00005 0.00000 -0.00011
Fr14 0.00005 -0.00016 -0.00008
Fr15 0.00011 -0.00009 -0.00011
Fr16 -0.00007 -0.00005 -0.00004
Fr17 0.00036 -0.00009 -0.00002
Fr18 0.00029 0.00003 0.00029
Fr19 -0.00166 0.00046 -0.00017
Fr20 -0.00002 0.00018 -0.00001

Fr19 moved by -0.01499 0.00039 -0.00031; energy -349715.429178
Hg1 0.00023 -0.00004 0.00130
Hg2 0.00077 -0.00019 -0.00028
Hg3 -0.00016 -0.00009 -0.00135
Hg4 -0.00060 0.00008 0.00052
Fr1 0.00004 -0.00004 0.00007
Fr2 -0.00006 -0.00003 -0.00044
Fr3 0.00016 -0.00015 -0.00023
Fr4 -0.00024 -0.00001 -0.00003
Fr5 -0.00015 -0.00005 0.00002
Fr6 -0.00030 -0.00005 0.00009
Fr7 -0.00032 0.00019 0.00023
Fr8 -0.00014 0.00032 0.00051
Fr9 -0.00001 -0.00032 -0.00011
Fr10 -0.00071 0.00005 0.00012
Fr11 0.00004 0.00030 -0.00028
Fr12 0.00004 0.00004 0.00002
Fr13 0.00005 0.00000 -0.00011
Fr14 0.00005 -0.00017 -0.00008
Fr15 0.00011 -0.00009 -0.00011
Fr16 -0.00007 -0.00005 -0.00003
Fr17 0.00035 -0.00007 -0.00002
Fr18 -0.00080 0.00026 -0.00011
Fr19 0.00138 -0.00005 0.00031
Fr20 0.00034 0.00015 0.00000

Fr19 moved by -0.00315 0.01466 0.00016; energy -349715.429159
Hg1 0.00022 -0.00010 0.00138
Hg2 0.00076 -0.00019 -0.00029
Hg3 -0.00016 -0.00032 -0.00132
Hg4 -0.00059 0.00013 0.00050
Fr1 0.00004 -0.00004 0.00006
Fr2 -0.00006 -0.00003 -0.00044
Fr3 0.00016 -0.00016 -0.00024
Fr4 -0.00024 0.00000 -0.00003
Fr5 -0.00015 -0.00005 0.00002
Fr6 -0.00030 0.00000 0.00006
Fr7 -0.00009 0.00086 0.00156
Fr8 0.00018 0.00366 0.00079
Fr9 -0.00001 -0.00031 -0.00008
Fr10 -0.00038 0.00033 -0.00100
Fr11 0.00005 0.00031 -0.00031
Fr12 0.00004 0.00004 0.00003
Fr13 0.00005 0.00000 -0.00011
Fr14 0.00005 -0.00016 -0.00008
Fr15 0.00011 -0.00009 -0.00012
Fr16 -0.00007 -0.00005 -0.00004
Fr17 0.00035 -0.00012 0.00000
Fr18 -0.00046 0.00041 -0.00126
Fr19 0.00031 -0.00451 0.00018
Fr20 0.00019 0.00038 0.00073

Fr19 moved by 0.00315 -0.01466 -0.00016; energy -349715.429136
Hg1 0.00024 0.00004 0.00124
Hg2 0.00078 -0.00018 -0.00028
Hg3 -0.00016 0.00014 -0.00138
Hg4 -0.00060 0.00003 0.00051
Fr1 0.00004 -0.00003 0.00007
Fr2 -0.00006 -0.00003 -0.00044
Fr3 0.00016 -0.00015 -0.00023
Fr4 -0.00024 -0.00001 -0.00003
Fr5 -0.00015 -0.00005 0.00002
Fr6 -0.00032 -0.00009 0.00012
Fr7 0.00033 -0.00069 -0.00128
Fr8 0.00003 -0.00294 0.00023
Fr9 -0.00002 -0.00033 -0.00013
Fr10 -0.00011 -0.00043 0.00153
Fr11 0.00006 0.00029 -0.00025
Fr12 0.00004 0.00004 0.00000
Fr13 0.00005 0.00000 -0.00010
Fr14 0.00005 -0.00017 -0.00008
Fr15 0.00011 -0.00008 -0.00011
Fr16 -0.00007 -0.00005 -0.00003
Fr17 0.00036 -0.00004 -0.00003
Fr18 -0.00006 -0.00013 0.00144
Fr19 -0.00058 0.00493 -0.00006
Fr20 0.00013 -0.00005 -0.00072

Fr19 moved by 0.00023 -0.00113 0.01496; energy -349715.429146
Hg1 0.00023 0.00004 0.00117
Hg2 0.00076 -0.00021 -0.00026
Hg3 -0.00015 0.00003 -0.00167
Hg4 -0.00058 0.00008 0.00056
Fr1 0.00005 -0.00003 0.00007
Fr2 -0.00006 -0.00003 -0.00043
Fr3 0.00016 -0.00015 -0.00024
Fr4 -0.00024 0.00000 -0.00003
Fr5 -0.00015 -0.00005 0.00002
Fr6 -0.00031 -0.00007 -0.00014
Fr7 0.00004 0.00141 0.00129
Fr8 0.00011 0.00035 0.00039
Fr9 -0.00001 -0.00030 -0.00020
Fr10 -0.00018 -0.00142 0.00213
Fr11 0.00005 0.00026 -0.00028
Fr12 0.00004 0.00002 0.00002
Fr13 0.00005 0.00000 -0.00010
Fr14 0.00005 -0.00016 -0.00008
Fr15 0.00011 -0.00009 -0.00012
Fr16 -0.00007 -0.00006 -0.00004
Fr17 0.00036 -0.00005 -0.00011
Fr18 -0.00012 -0.00127 0.00224
Fr19 -0.00029 0.00073 -0.00557
Fr20 0.00015 0.00097 0.00138

Fr19 moved by -0.00023 0.00113 -0.01496; energy -349715.429135
Hg1 0.00023 -0.00009 0.00139
Hg2 0.00078 -0.00018 -0.00026
Hg3 -0.00018 -0.00019 -0.00107
Hg4 -0.00060 0.00007 0.00050
Fr1 0.00004 -0.00003 0.00007
Fr2 -0.00005 -0.00003 -0.00045
Fr3 0.00016 -0.00015 -0.00023
Fr4 -0.00024 -0.00001 -0.00003
Fr5 -0.00015 -0.00005 0.00002
Fr6 -0.00031 -0.00002 0.00032
Fr7 0.00020 -0.00125 -0.00099
Fr8 0.00010 0.00036 0.00060
Fr9 -0.00002 -0.00034 -0.00001
Fr10 -0.00031 0.00129 -0.00160
Fr11 0.00006 0.00034 -0.00028
Fr12 0.00004 0.00006 0.00001
Fr13 0.00005 0.00000 -0.00011
Fr14 0.00005 -0.00017 -0.00008
Fr15 0.00011 -0.00009 -0.00011
Fr16 -0.00007 -0.00005 -0.00003
Fr17 0.00035 -0.00011 0.00007
Fr18 -0.00041 0.00158 -0.00208
Fr19 0.00002 -0.00032 0.00569
Fr20 0.00017 -0.00062 -0.00136

Fr20 moved by 0.01499 -0.00039 0.00031; energy -349715.429121
Hg1 0.00009 -0.00002 0.00129
Hg2 0.00074 -0.00017 -0.00024
Hg3 0.00514 -0.00038 -0.00128
Hg4 -0.00061 0.00007 0.00052
Fr1 0.00004 -0.00002 0.00006
Fr2 -0.00006 -0.00003 -0.00043
Fr3 0.00016 -0.00015 -0.00024
Fr4 -0.00024 0.00000 -0.00004
Fr5 -0.00015 -0.00005 0.00002
Fr6 -0.00031 -0.00005 0.00010
Fr7 0.00013 0.00009 0.00016
Fr8 0.00100 0.00036 0.00047
Fr9 -0.00014 -0.00028 -0.00012
Fr10 -0.00003 -0.00019 0.00024
Fr11 0.00093 0.00029 -0.00026
Fr12 0.00006 0.00004 0.00001
Fr13 0.00005 0.00000 -0.00012
Fr14 0.00005 -0.00017 -0.00009
Fr15 0.00011 -0.00009 -0.00013
Fr16 -0.00007 -0.00005 -0.00004
Fr17 0.00036 -0.00008 -0.00002
Fr18 -0.00026 0.00014 0.00011
Fr19 -0.00032 0.00021 0.00008
Fr20 -0.00665 0.00054 -0.00007

Fr20 moved by -0.01499 0.00039 -0.00031; energy -349715.429141
Hg1 0.00038 -0.00007 0.00127
Hg2 0.00080 -0.00020 -0.00028
Hg3 -0.00546 0.00040 -0.00141
Hg4 -0.00057 0.00010 0.00052
Fr1 0.00004 -0.00004 0.00007
Fr2 -0.00005 -0.00003 -0.00044
Fr3 0.00016 -0.00016 -0.00023
Fr4 -0.00024 -0.00001 -0.00003
Fr5 -0.00015 -0.00005 0.00002
Fr6 -0.00031 -0.00005 0.00009
Fr7 0.00012 0.00009 0.00015
Fr8 -0.00079 0.00037 0.00051
Fr9 0.00011 -0.00037 -0.00009
Fr10 -0.00046 0.00006 0.00028
Fr11 -0.00083 0.00033 -0.00028
Fr12 0.00002 0.00003 0.00001
Fr13 0.00005 0.00000 -0.00011
Fr14 0.00005 -0.00016 -0.00008
Fr15 0.00011 -0.00009 -0.00012
Fr16 -0.00007 -0.00005 -0.00004
Fr17 0.00036 -0.00008 -0.00002
Fr18 -0.00027 0.00014 0.00009
Fr19 0.00004 0.00020 0.00006
Fr20 0.00697 -0.00038 0.00004

Fr20 moved by -0.00315 0.01466 0.00016; energy -349715.429091
Hg1 0.00031 0.00474 0.00589
Hg2 0.00074 -0.00020 -0.00040
Hg3 -0.00155 0.00549 -0.00052
Hg4 -0.00057 0.00008 0.00043
Fr1 0.00004 -0.00007 0.00002
Fr2 -0.00005 -0.00002 -0.00046
Fr3 0.00015 -0.00016 -0.00023
Fr4 -0.00024 0.00000 -0.00003
Fr5 -0.00015 -0.00005 0.00002
Fr6 -0.00031 -0.00005 0.00010
Fr7 0.00012 0.00005 0.00016
Fr8 -0.00006 0.00086 -0.00095
Fr9 0.00007 0.00021 -0.00052
Fr10 -0.00032 0.00347 0.00019
Fr11 -0.00019 -0.00030 0.00045
Fr12 0.00004 0.00003 0.00007
Fr13 0.00005 0.00000 -0.00012
Fr14 0.00005 -0.00016 -0.00008
Fr15 0.00011 -0.00009 -0.00012
Fr16 -0.00007 -0.00006 -0.00003
Fr17 0.00035 -0.00008 -0.00002
Fr18 -0.00026 0.00018 0.00007
Fr19 -0.00010 0.00043 0.00087
Fr20 0.00181 -0.01430 -0.00480

Fr20 moved by 0.00315 -0.01466 -0.00016; energy -349715.429059
Hg1 0.00016 -0.00461 -0.00311
Hg2 0.00080 -0.00020 -0.00016
Hg3 0.00113 -0.00546 -0.00213
Hg4 -0.00062 0.00006 0.00057
Fr1 0.00004 0.00000 0.00011
Fr2 -0.00006 -0.00004 -0.00042
Fr3 0.00016 -0.00015 -0.00024
Fr4 -0.00024 -0.00001 -0.00003
Fr5 -0.00015 -0.00005 0.00002
Fr6 -0.00031 -0.00005 0.00009
Fr7 0.00012 0.00012 0.00014
Fr8 0.00027 -0.00015 0.00195
Fr9 -0.00011 -0.00087 0.00032
Fr10 -0.00016 -0.00357 0.00031
Fr11 0.00030 0.00089 -0.00102
Fr12 0.00004 0.00005 -0.00003
Fr13 0.00005 0.00000 -0.00009
Fr14 0.00005 -0.00017 -0.00008
Fr15 0.00011 -0.00008 -0.00011
Fr16 -0.00007 -0.00005 -0.00004
Fr17 0.00036 -0.00008 -0.00002
Fr18 -0.00026 0.00011 0.00012
Fr19 -0.00018 -0.00001 -0.00075
Fr20 -0.00141 0.01431 0.00461

Fr20 moved by 0.00023 -0.00113 0.01496; energy -349715.429103
Hg1 0.00030 0.00368 0.00399
Hg2 0.00078 -0.00028 -0.00030
Hg3 -0.00001 0.00063 -0.00080
Hg4 -0.00062 -0.00011 0.00065
Fr1 0.00004 -0.00005 -0.00002
Fr2 -0.00005 -0.00004 -0.00046
Fr3 0.00016 -0.00015 -0.00022
Fr4 -0.00024 0.00000 -0.00003
Fr5 -0.00015 -0.00005 0.00002
Fr6 -0.00031 -0.00005 0.00010
Fr7 0.00012 0.00011 0.00003
Fr8 0.00003 -0.00152 0.00268
Fr9 -0.00009 -0.00093 0.00031
Fr10 -0.00022 0.00013 -0.00010
Fr11 0.00006 0.00132 0.00275
Fr12 0.00004 0.00010 -0.00013
Fr13 0.00005 0.00002 -0.00011
Fr14 0.00004 -0.00017 -0.00007
Fr15 0.00011 -0.00009 -0.00012
Fr16 -0.00007 -0.00006 -0.00004
Fr17 0.00036 -0.00008 -0.00001
Fr18 -0.00026 0.00015 -0.00007
Fr19 -0.00015 0.00090 0.00142
Fr20 0.00007 -0.00346 -0.00947

Fr20 moved by -0.00023 0.00113 -0.01496; energy -349715.429124
Hg1 0.00016 -0.00363 -0.00142
Hg2 0.00076 -0.00012 -0.00019
Hg3 -0.00032 -0.00082 -0.00198
Hg4 -0.00057 0.00026 0.00043
Fr1 0.00005 -0.00002 0.00016
Fr2 -0.00006 -0.00002 -0.00043
Fr3 0.00016 -0.00016 -0.00024
Fr4 -0.00024 -0.00001 -0.00003
Fr5 -0.00015 -0.00006 0.00002
Fr6 -0.00031 -0.00004 0.00009
Fr7 0.00012 0.00006 0.00026
Fr8 0.00018 0.00227 -0.00170
Fr9 0.00005 0.00027 -0.00051
Fr10 -0.00027 -0.00023 0.00062
Fr11 0.00005 -0.00070 -0.00327
Fr12 0.00003 -0.00002 0.00016
Fr13 0.00005 -0.00001 -0.00011
Fr14 0.00005 -0.00016 -0.00008
Fr15 0.00011 -0.00009 -0.00012
Fr16 -0.00007 -0.00005 -0.00003
Fr17 0.00036 -0.00008 -0.00003
Fr18 -0.00026 0.00014 0.00026
Fr19 -0.00012 -0.00051 -0.00131
Fr20 0.00024 0.00371 0.00945
```

The force constants are Φ(iα, jβ) = −ΔF(jβ)/Δu(iα), with the forces at rest taken off. In the first cell the force on Hg1 changes by -0.02425 eV/Å along its shift, so its spring that way is 0.02425/0.015 = 1.616 eV/Å² from this one sense. The two senses are averaged, and symmetry supplies the other atoms.

An exact Φ is symmetric, and each row sums to zero over the atoms, since moving the whole crystal costs nothing. The raw one is asymmetric by 0.00045 eV/Å² in root mean square and 0.0037 at most, and its sums miss zero by up to 0.00071. Both faults were taken out. That repair, weighted by the masses and applied to a mode's eigenvector, measures the mode's noise, which is taken as no less than the root-mean-square asymmetry divided by the mode's mean mass, weighted by the squared displacements. For the lowest mode its size is 8.95e-06 eV/Å²/amu, which is worth 521.47 × √8.95e-06 = 1.6 cm⁻¹. A mode whose frequency is under its own noise can't be told from zero.

Each site's own block of Φ gives the springs that hold it when all other atoms stand still, and the frequencies at which it would rattle alone:

| Site | Atoms | Principal springs (eV/Å²) | Lone frequencies (cm⁻¹) |
| --- | --- | --- | --- |
| Hg1 | 1 | 1.38 1.62 1.91 | 43 47 51 |
| Hg2 | 1 | 0.90 1.14 1.62 | 35 39 47 |
| Hg3 | 1 | 0.90 1.14 1.63 | 35 39 47 |
| Hg4 | 1 | 1.38 1.61 1.91 | 43 47 51 |
| Fr1 | 1 | 0.46 0.53 1.18 | 24 25 38 |
| Fr2 | 1 | 0.17 0.39 0.44 | 14 22 23 |
| Fr3 | 1 | 0.09 0.28 0.39 | 11 18 22 |
| Fr4 | 1 | 0.06 0.31 0.38 | 8 19 22 |
| Fr5 | 1 | 0.08 0.25 0.36 | 10 18 21 |
| Fr6 | 1 | 0.08 0.25 0.36 | 10 17 21 |
| Fr7 | 1 | 0.08 0.24 0.37 | 10 17 21 |
| Fr8 | 1 | 0.17 0.39 0.44 | 14 22 23 |
| Fr9 | 1 | 0.69 0.85 0.99 | 29 32 35 |
| Fr10 | 1 | 0.46 0.53 1.18 | 24 25 38 |
| Fr11 | 1 | 0.69 0.85 0.99 | 29 32 35 |
| Fr12 | 1 | 0.45 0.47 1.16 | 24 24 38 |
| Fr13 | 1 | 0.10 0.32 0.38 | 11 20 21 |
| Fr14 | 1 | 0.08 0.24 0.37 | 10 17 21 |
| Fr15 | 1 | 0.08 0.25 0.36 | 10 17 21 |
| Fr16 | 1 | 0.05 0.30 0.39 | 8 19 22 |
| Fr17 | 1 | 0.06 0.31 0.38 | 8 19 22 |
| Fr18 | 1 | 0.09 0.28 0.39 | 10 18 22 |
| Fr19 | 1 | 0.10 0.32 0.38 | 11 20 21 |
| Fr20 | 1 | 0.45 0.46 1.16 | 23 24 38 |

### The modes

Where an element has no stable isotope, one isotope's mass is used: Fr-223. Dividing Φ by the square roots of the two masses gives the dynamical matrix, whose eigenvalues are the squared frequencies. Three are the crystal's rigid translations, which leaves 69 optical modes. The matrix was first split by the point group's representations, so that each mode has a label however close two frequencies lie. By symmetry the optical modes are 69A, allowed in both Raman and infrared spectra.

For the highest mode the eigenvalue is 0.0151 eV/Å²/amu, and 521.47 × √0.0151 = 64.2 cm⁻¹. The number of atoms that take part is the inverse of the sum of the squares of their shares of the kinetic energy.

| Mode | cm⁻¹ | THz | Symmetry | Allowed in | Atoms taking part | Kinetic energy and motion |
| --- | --- | --- | --- | --- | --- | --- |
| 1 | 1.9 | 0.06 | A | Raman and infrared | 9.9 | Fr 91% |
| 2 | 3.4 | 0.10 | A | Raman and infrared | 14.3 | Fr 97% |
| 3 | 3.7 | 0.11 | A | Raman and infrared | 17.4 | Fr 86% |
| 4 | 4.7 | 0.14 | A | Raman and infrared | 13.2 | Fr 97% |
| 5 | 5.1 | 0.15 | A | Raman and infrared | 7.3 | Fr 94% |
| 6 | 5.5 | 0.16 | A | Raman and infrared | 8.1 | Fr 98% |
| 7 | 6.1 | 0.18 | A | Raman and infrared | 7.8 | Fr 98% |
| 8 | 7.0 | 0.21 | A | Raman and infrared | 14.6 | Fr 86% |
| 9 | 7.7 | 0.23 | A | Raman and infrared | 11.6 | Fr 96% |
| 10 | 7.8 | 0.23 | A | Raman and infrared | 11.6 | Fr 98% |
| 11 | 8.1 | 0.24 | A | Raman and infrared | 5.7 | Fr 99% |
| 12 | 8.9 | 0.27 | A | Raman and infrared | 12.4 | Fr 96% |
| 13 | 9.1 | 0.27 | A | Raman and infrared | 7.7 | Fr 100% |
| 14 | 9.6 | 0.29 | A | Raman and infrared | 11.0 | Fr 100% |
| 15 | 9.8 | 0.29 | A | Raman and infrared | 12.1 | Fr 95% |
| 16 | 10.8 | 0.33 | A | Raman and infrared | 11.0 | Fr 95% |
| 17 | 11.2 | 0.33 | A | Raman and infrared | 10.3 | Fr 99% |
| 18 | 11.3 | 0.34 | A | Raman and infrared | 10.5 | Fr 97% |
| 19 | 11.8 | 0.35 | A | Raman and infrared | 9.6 | Fr 93% |
| 20 | 12.5 | 0.37 | A | Raman and infrared | 7.6 | Fr 99% |
| 21 | 12.8 | 0.38 | A | Raman and infrared | 11.0 | Fr 96% |
| 22 | 13.2 | 0.40 | A | Raman and infrared | 7.7 | Fr 98% |
| 23 | 13.3 | 0.40 | A | Raman and infrared | 10.9 | Fr 99% |
| 24 | 13.8 | 0.41 | A | Raman and infrared | 16.8 | Fr 99% |
| 25 | 14.9 | 0.45 | A | Raman and infrared | 14.8 | Fr 94% |
| 26 | 15.3 | 0.46 | A | Raman and infrared | 4.4 | Fr 93% |
| 27 | 15.5 | 0.46 | A | Raman and infrared | 10.9 | Fr 95% |
| 28 | 16.8 | 0.50 | A | Raman and infrared | 11.1 | Fr 97% |
| 29 | 16.8 | 0.51 | A | Raman and infrared | 8.9 | Fr 96% |
| 30 | 17.5 | 0.53 | A | Raman and infrared | 6.5 | Fr 83%, Hg 17% |
| 31 | 17.8 | 0.53 | A | Raman and infrared | 5.3 | Fr 99% |
| 32 | 18.5 | 0.56 | A | Raman and infrared | 14.3 | Fr 88% |
| 33 | 19.1 | 0.57 | A | Raman and infrared | 10.8 | Fr 95% |
| 34 | 20.6 | 0.62 | A | Raman and infrared | 6.3 | Fr 99% |
| 35 | 20.7 | 0.62 | A | Raman and infrared | 11.6 | Fr 94% |
| 36 | 21.1 | 0.63 | A | Raman and infrared | 14.2 | Fr 88% |
| 37 | 22.8 | 0.68 | A | Raman and infrared | 11.2 | Fr 93% |
| 38 | 23.9 | 0.72 | A | Raman and infrared | 9.6 | Fr 99% |
| 39 | 24.0 | 0.72 | A | Raman and infrared | 3.9 | Fr 94% |
| 40 | 24.1 | 0.72 | A | Raman and infrared | 13.6 | Fr 99% |
| 41 | 25.5 | 0.76 | A | Raman and infrared | 3.6 | Fr 97% |
| 42 | 25.8 | 0.77 | A | Raman and infrared | 7.5 | Fr 50%, Hg 50% |
| 43 | 26.6 | 0.80 | A | Raman and infrared | 9.0 | Fr 98% |
| 44 | 28.0 | 0.84 | A | Raman and infrared | 13.6 | Fr 98% |
| 45 | 28.1 | 0.84 | A | Raman and infrared | 12.0 | Fr 99% |
| 46 | 28.6 | 0.86 | A | Raman and infrared | 9.4 | Fr 99% |
| 47 | 29.1 | 0.87 | A | Raman and infrared | 15.4 | Fr 99% |
| 48 | 29.4 | 0.88 | A | Raman and infrared | 10.2 | Fr 93% |
| 49 | 29.5 | 0.88 | A | Raman and infrared | 5.0 | Fr 99% |
| 50 | 29.6 | 0.89 | A | Raman and infrared | 8.5 | Fr 100% |
| 51 | 30.0 | 0.90 | A | Raman and infrared | 10.6 | Fr 100% |
| 52 | 30.8 | 0.92 | A | Raman and infrared | 13.1 | Fr 92% |
| 53 | 31.1 | 0.93 | A | Raman and infrared | 11.2 | Fr 95% |
| 54 | 31.6 | 0.95 | A | Raman and infrared | 9.0 | Fr 100% |
| 55 | 32.7 | 0.98 | A | Raman and infrared | 10.8 | Fr 94% |
| 56 | 35.3 | 1.06 | A | Raman and infrared | 6.4 | Hg 72%, Fr 28% |
| 57 | 36.5 | 1.09 | A | Raman and infrared | 6.5 | Fr 73%, Hg 27% |
| 58 | 38.6 | 1.16 | A | Raman and infrared | 7.5 | Hg 58%, Fr 42% |
| 59 | 40.4 | 1.21 | A | Raman and infrared | 5.8 | Hg 53%, Fr 47% |
| 60 | 40.9 | 1.22 | A | Raman and infrared | 5.6 | Fr 99% |
| 61 | 41.9 | 1.26 | A | Raman and infrared | 6.1 | Hg 51%, Fr 49% |
| 62 | 44.3 | 1.33 | A | Raman and infrared | 4.0 | Hg 88% |
| 63 | 45.7 | 1.37 | A | Raman and infrared | 4.0 | Hg 79%, Fr 21% |
| 64 | 48.7 | 1.46 | A | Raman and infrared | 5.9 | Hg 51%, Fr 49% |
| 65 | 50.3 | 1.51 | A | Raman and infrared | 5.9 | Hg 58%, Fr 42% |
| 66 | 50.8 | 1.52 | A | Raman and infrared | 4.3 | Hg 66%, Fr 34% |
| 67 | 59.5 | 1.78 | A | Raman and infrared | 4.2 | Hg 97% |
| 68 | 60.7 | 1.82 | A | Raman and infrared | 4.5 | Hg 93% |
| 69 | 64.2 | 1.92 | A | Raman and infrared | 2.6 | Hg 89% |

The eigenvectors of the lowest and highest modes follow, weighted by mass and of unit length, with one partner of any degenerate set:

| Atom | 2 cm⁻¹ (A) | 3 cm⁻¹ (A) | 4 cm⁻¹ (A) | 61 cm⁻¹ (A) | 64 cm⁻¹ (A) |
| --- | --- | --- | --- | --- | --- |
| Hg1 | 0.126 0.079 -0.004 | -0.015 -0.047 0.004 | 0.129 -0.139 -0.007 | 0.514 -0.011 0.024 | -0.007 -0.065 -0.658 |
| Hg2 | 0.126 0.077 0.002 | 0.001 0.104 -0.010 | 0.129 -0.129 -0.010 | -0.443 0.025 -0.023 | -0.020 -0.009 -0.099 |
| Hg3 | 0.126 0.073 -0.001 | -0.020 -0.094 0.011 | 0.127 -0.133 -0.009 | -0.513 0.031 -0.026 | 0.018 0.009 0.099 |
| Hg4 | 0.126 0.081 -0.003 | -0.004 0.058 -0.003 | 0.130 -0.137 -0.008 | 0.447 -0.010 0.024 | 0.008 0.065 0.657 |
| Fr1 | 0.128 0.080 -0.010 | 0.012 0.147 0.059 | 0.123 -0.127 0.003 | 0.076 -0.007 0.005 | 0.006 0.099 -0.099 |
| Fr2 | 0.131 0.061 0.018 | 0.028 0.219 -0.022 | 0.109 -0.083 -0.017 | -0.003 0.000 0.001 | -0.001 0.001 0.005 |
| Fr3 | -0.081 0.001 -0.057 | 0.228 0.237 0.016 | -0.157 0.086 0.051 | 0.000 0.000 0.000 | 0.000 0.001 -0.001 |
| Fr4 | -0.336 -0.100 -0.042 | 0.202 0.178 -0.002 | -0.114 0.197 0.032 | 0.000 0.000 0.000 | 0.000 0.000 0.000 |
| Fr5 | -0.256 -0.240 0.055 | 0.016 -0.014 0.001 | -0.155 0.310 -0.020 | 0.000 0.000 0.000 | 0.000 0.000 0.000 |
| Fr6 | -0.112 -0.175 0.043 | -0.161 -0.205 -0.002 | -0.198 0.206 -0.012 | 0.000 0.000 0.000 | 0.000 0.000 -0.001 |
| Fr7 | 0.057 -0.033 0.066 | -0.161 -0.247 0.025 | -0.108 0.055 -0.032 | 0.000 0.000 0.000 | 0.000 0.000 0.001 |
| Fr8 | 0.131 0.053 0.020 | -0.044 -0.212 0.022 | 0.103 -0.097 -0.012 | -0.003 0.000 0.001 | 0.000 -0.001 -0.006 |
| Fr9 | 0.133 0.083 -0.002 | -0.011 -0.010 -0.066 | 0.138 -0.148 -0.011 | -0.154 0.004 -0.003 | 0.003 0.124 -0.013 |
| Fr10 | 0.128 0.075 -0.012 | -0.030 -0.138 -0.059 | 0.120 -0.134 0.000 | 0.087 -0.010 0.007 | -0.006 -0.100 0.100 |
| Fr11 | 0.133 0.085 0.000 | -0.008 0.022 0.067 | 0.138 -0.147 -0.007 | -0.154 0.004 -0.003 | -0.003 -0.124 0.013 |
| Fr12 | 0.135 0.076 0.008 | 0.000 0.132 -0.075 | 0.141 -0.130 -0.021 | 0.069 -0.011 -0.003 | 0.002 -0.109 -0.074 |
| Fr13 | 0.041 0.086 -0.020 | 0.156 0.182 0.003 | -0.060 -0.078 0.009 | -0.001 0.000 0.000 | 0.000 -0.003 0.012 |
| Fr14 | 0.061 -0.026 0.061 | 0.168 0.241 -0.023 | -0.082 0.081 -0.037 | 0.000 0.000 0.000 | 0.000 0.000 -0.001 |
| Fr15 | -0.104 -0.165 0.042 | 0.188 0.190 0.006 | -0.174 0.229 -0.013 | 0.000 0.000 0.000 | 0.000 0.000 0.001 |
| Fr16 | -0.404 -0.192 -0.062 | 0.003 -0.011 -0.001 | -0.044 0.279 0.042 | 0.000 0.000 0.000 | 0.000 0.000 0.000 |
| Fr17 | -0.348 -0.108 -0.040 | -0.174 -0.192 -0.002 | -0.136 0.176 0.032 | 0.000 0.000 0.000 | 0.000 0.000 0.000 |
| Fr18 | -0.087 -0.005 -0.056 | -0.206 -0.243 -0.020 | -0.189 0.061 0.049 | 0.000 0.000 0.000 | 0.000 -0.001 0.002 |
| Fr19 | 0.037 0.082 -0.019 | -0.150 -0.176 -0.004 | -0.083 -0.090 0.010 | -0.001 0.001 -0.001 | 0.000 0.003 -0.013 |
| Fr20 | 0.135 0.070 0.012 | -0.020 -0.121 0.076 | 0.139 -0.136 -0.015 | 0.079 -0.012 -0.003 | -0.002 0.110 0.074 |

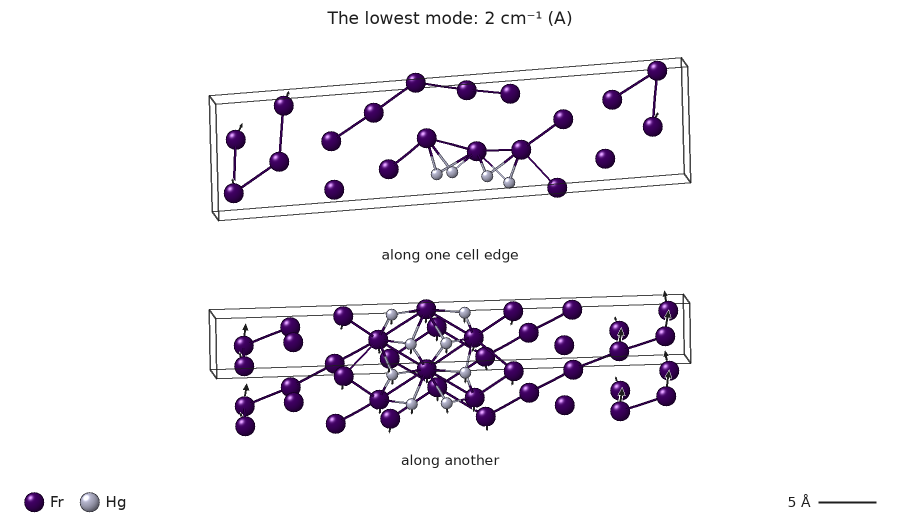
The lowest mode of polymorph S6 of Fr5Hg, at 2 cm⁻¹ (A). Its kinetic energy and motion: Fr 91%. The arrows give the atoms' displacements, much enlarged and seen along two edges of the cell. Those under 15% of the largest are left out.

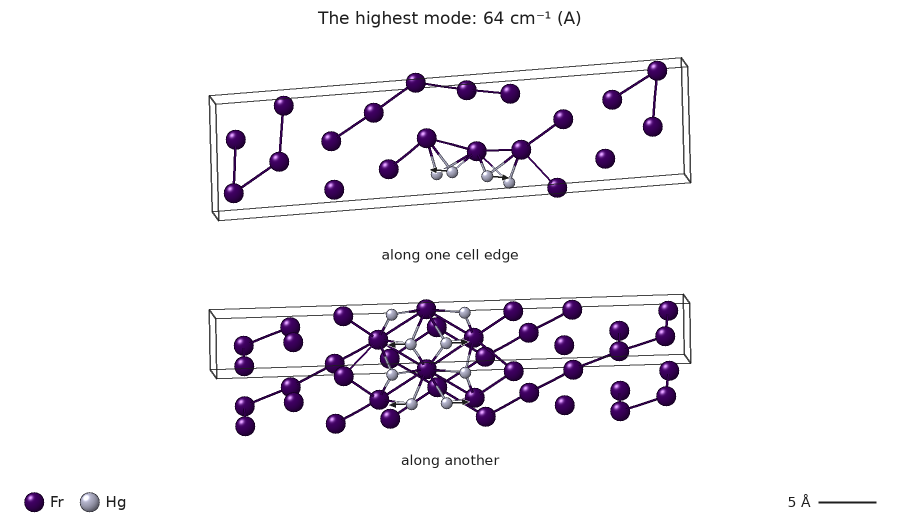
The highest mode of polymorph S6 of Fr5Hg, at 64 cm⁻¹ (A). Its kinetic energy and motion: Hg 89%. The arrows give the atoms' displacements, much enlarged and seen along two edges of the cell. Those under 15% of the largest are left out.

### Convergence and error bars

To test the settings, a mode was frozen in, by 0.03 Å for the atom that moves most, in both senses. The table has its normal coordinate Q in Å √amu, and the returned forces projected on it, in eV/(Å √amu). The frequency is 521.47 times the root of (F₋ − F₊)/2Q.

| Mode | k-mesh | Cutoff (eV) | Q | F₊ | F₋ | cm⁻¹ |
| --- | --- | --- | --- | --- | --- | --- |
| 2 cm⁻¹ (A) | 7×4×1 | 500 | 0.99198 | -0.000027 | 0.000000 | 1.91 |
| 2 cm⁻¹ (A) | 10×6×2 | 500 | 0.99198 | -0.000031 | -0.000001 | 2.04 |
| 2 cm⁻¹ (A) | 7×4×1 | 650 | 0.99198 | -0.000026 | 0.000000 | 1.90 |
| 64 cm⁻¹ (A) | 7×4×1 | 500 | 0.64228 | -0.009169 | 0.010416 | 64.39 |
| 64 cm⁻¹ (A) | 10×6×2 | 500 | 0.64228 | -0.008667 | 0.011085 | 64.66 |
| 64 cm⁻¹ (A) | 7×4×1 | 650 | 0.64228 | -0.009148 | 0.010413 | 64.35 |

So the mode at 2 cm⁻¹ (A) moves by 0.13 for the finer mesh, 0.00 for the higher cutoff, 0.00 for freezing the mode in place of single atoms and 0.56 for the noise in the force constants, which add in quadrature to ±0.6 cm⁻¹.

So the mode at 64 cm⁻¹ (A) moves by 0.27 for the finer mesh, 0.04 for the higher cutoff, 0.21 for freezing the mode in place of single atoms and 0.06 for the noise in the force constants, which add in quadrature to ±0.4 cm⁻¹.

The error bars are numerical, and rounded up. They leave out the functional's own error, which is usually the larger, and all effects of temperature.

### Against the learned potential

The search kept no frequencies for this cell, so they can't be compared.


```
Our DFT code, r²SCAN+rVV10, a relaxation of the cell and the atoms: 24 atoms (P1 at rest), 7×4×1 k-points, 500 eV, 4.7 min on one NVIDIA GB200 GPU
Our DFT code, r²SCAN+rVV10, the forces and stress at rest: 24 atoms (P1 at rest), 7×4×1 k-points, 500 eV, 30 s on one NVIDIA GB200 GPU
Our DFT code, r²SCAN+rVV10, the forces of a displaced cell: 24 atoms (P1 at rest), 7×4×1 k-points, 500 eV, 28 s (median of 144 runs) on one NVIDIA GB200 GPU
Our DFT code, r²SCAN+rVV10, the forces of a frozen mode: 24 atoms (P1 at rest), 7×4×1 k-points, 500 eV, 28 s (median of 4 runs) on one NVIDIA GB200 GPU
Our DFT code, r²SCAN+rVV10, the forces of a frozen mode: 24 atoms (P1 at rest), 10×6×2 k-points, 500 eV, 101 s (median of 4 runs) on one NVIDIA GB200 GPU
Our DFT code, r²SCAN+rVV10, the forces of a frozen mode: 24 atoms (P1 at rest), 7×4×1 k-points, 650 eV, 41 s (median of 4 runs) on one NVIDIA GB200 GPU
```

### Limits

Only Γ was calculated, so these modes say nothing of distortions that enlarge the cell. They are harmonic, at 0 K.

## Powder patterns and thermal motion of polymorph S6

DFT here is VASP in r²SCAN+rVV10.

The potential here is PET-MAD (pet-mad-s v1.6.0), an open one that learned r²SCAN and covers these elements. It has no spin–orbit coupling, and no bar covers that. Fr is given a mass of 223.02, and the heat and damage of radioactive decay are left out.

A powder pattern is how a laboratory would recognise the phase. The lines' places follow from the cell by Bragg's law, λ = 2d sin θ, and their strengths from the structure factor F = Σ f·exp(−2π² g·U·g)·exp(2πi g·r), summed over the atoms. Here g is the reciprocal vector of length 1/d, r an atom's place, U its tensor of mean square displacements, and f its scattering strength. For X-rays f starts at the atomic number and falls with sin θ/λ, and for neutrons it's a fixed length, which doesn't grow with the atomic number. Both come from standard tables for neutral, natural atoms. The wavelength is set to λ = 1.5406 Å (copper Kα₁) throughout.

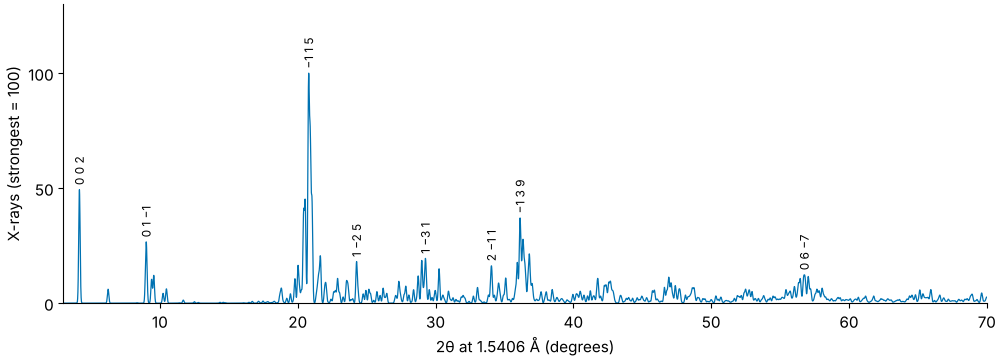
The calculated powder pattern of S6, for X-rays. Lines are given a full width of 0.12°, and some strong peaks are labelled, in the conventional cell of S6, by the reflection that adds the most at their top.

### Polymorph S6

DFT's static cell, in P1, has a = 5.283, b = 10.058 and c = 42.619 Å, with α = 94.9°, β = 90.5° and γ = 100.8°. No thermal expansion could be calculated for it, so that cell is used, and a warm sample's lines would shift.

Its harmonic phonons in PET-MAD aren't all real as interpolated, so no thermal factors are applied, and the lines at high angles are too strong.

#### The strongest X-ray line, worked through

For 0 0 10, d = 4.2448 Å, so 2θ = 20.91° and sin θ/λ = 0.1178 per Å. Each element's sum is over its atoms in the calculated cell of 24, and holds their phases.

| Element | f (electrons) | Sum, real part | Imaginary part |
| --- | --- | --- | --- |
| Hg | 74.77 | 1.425 | −0.384 |
| Fr | 80.16 | −15.698 | 10.123 |

Adding f times each sum gives |F| = 1392.7 electrons. The line's strength is |F|² times the number of equivalent reflections, 2, times the Lorentz and polarisation factor (1 + cos²2θ)/(sin²θ·cos θ) = 57.8.

#### Lines

From 2θ = 3.1° to 70°, 437 distinct reflections reach 1% of the strongest for X-rays. These are the 150 strongest. Reflections that overlap are listed apart.

| h k l | d (Å) | 2θ (°) | Equivalents | X-ray F (electrons) | X-ray strength (strongest = 100) |
| --- | --- | --- | --- | --- | --- |
| 0 0 2 | 21.2240 | 4.16 | 2 | 238.9 | 77.1 |
| 0 0 3 | 14.1493 | 6.24 | 2 | 125.7 | 9.5 |
| 0 1 0 | 9.8416 | 8.98 | 2 | 284.2 | 23.3 |
| 0 1 −1 | 9.7808 | 9.03 | 2 | 297.1 | 25.1 |
| 0 1 1 | 9.4049 | 9.40 | 2 | 247.2 | 16.1 |
| 0 1 −2 | 9.2481 | 9.56 | 2 | 271.6 | 18.8 |
| 0 1 2 | 8.6398 | 10.23 | 2 | 173.5 | 6.7 |
| 0 1 −3 | 8.4392 | 10.47 | 2 | 211.2 | 9.4 |
| 1 −1 3 | 4.7405 | 18.70 | 2 | 280.4 | 5.1 |
| 0 0 9 | 4.7164 | 18.80 | 2 | 305.8 | 6.0 |
| 1 −1 4 | 4.5556 | 19.47 | 2 | 326.0 | 6.4 |
| −1 1 4 | 4.4818 | 19.79 | 2 | 480.1 | 13.3 |
| 0 2 −5 | 4.4319 | 20.02 | 2 | 658.7 | 24.5 |
| 0 1 −9 | 4.4089 | 20.12 | 2 | 408.3 | 9.3 |
| 1 0 5 | 4.3790 | 20.26 | 2 | 393.2 | 8.5 |
| 1 −1 5 | 4.3446 | 20.43 | 2 | 1039.7 | 58.5 |
| 0 2 4 | 4.3199 | 20.54 | 2 | 1109.7 | 65.9 |
| 1 1 −1 | 4.2743 | 20.76 | 2 | 1041.2 | 56.7 |
| 1 1 0 | 4.2705 | 20.78 | 2 | 760.1 | 30.2 |
| −1 1 5 | 4.2648 | 20.81 | 2 | 1202.9 | 75.3 |
| 0 0 10 | 4.2448 | 20.91 | 2 | 1392.7 | 100.0 |
| 0 2 −6 | 4.2196 | 21.04 | 2 | 1131.8 | 65.2 |
| 1 1 −3 | 4.1568 | 21.36 | 2 | 342.5 | 5.8 |
| 1 1 2 | 4.1395 | 21.45 | 2 | 299.9 | 4.4 |
| 1 0 6 | 4.1352 | 21.47 | 2 | 400.7 | 7.8 |
| 1 −1 6 | 4.1210 | 21.55 | 2 | 530.1 | 13.6 |
| 0 2 5 | 4.1019 | 21.65 | 2 | 788.6 | 29.8 |
| 1 1 −4 | 4.0454 | 21.95 | 2 | 421.9 | 8.3 |
| 0 1 −10 | 4.0303 | 22.04 | 2 | 428.5 | 8.5 |
| 1 1 3 | 4.0231 | 22.08 | 2 | 293.7 | 4.0 |
| 1 −2 2 | 3.9320 | 22.60 | 2 | 341.6 | 5.1 |
| 1 1 −5 | 3.9089 | 22.73 | 2 | 414.3 | 7.4 |
| 0 2 6 | 3.8810 | 22.90 | 2 | 550.0 | 12.9 |
| −1 2 2 | 3.8580 | 23.03 | 2 | 397.0 | 6.6 |
| −1 1 7 | 3.8152 | 23.30 | 2 | 319.0 | 4.2 |
| 1 −2 4 | 3.7773 | 23.53 | 2 | 474.4 | 9.1 |
| −1 2 3 | 3.7639 | 23.62 | 2 | 450.5 | 8.1 |
| 1 1 −6 | 3.7555 | 23.67 | 2 | 363.8 | 5.3 |
| 1 −2 5 | 3.6648 | 24.27 | 2 | 560.1 | 11.9 |
| 0 2 7 | 3.6648 | 24.27 | 2 | 541.8 | 11.1 |
| 1 0 8 | 3.6644 | 24.27 | 2 | 333.5 | 4.2 |
| −1 2 4 | 3.6491 | 24.37 | 2 | 454.9 | 7.8 |
| 1 1 −7 | 3.5929 | 24.76 | 2 | 364.6 | 4.8 |
| 0 2 −9 | 3.5673 | 24.94 | 2 | 418.7 | 6.3 |
| 1 −2 6 | 3.5370 | 25.16 | 2 | 498.1 | 8.7 |
| −1 2 5 | 3.5198 | 25.28 | 2 | 419.6 | 6.1 |
| 0 2 8 | 3.4579 | 25.74 | 2 | 469.2 | 7.3 |
| 1 1 −8 | 3.4272 | 25.98 | 2 | 384.1 | 4.8 |
| 1 −2 7 | 3.3996 | 26.19 | 2 | 435.7 | 6.1 |
| 1 1 7 | 3.3983 | 26.20 | 2 | 354.6 | 4.0 |
| 0 2 −10 | 3.3657 | 26.46 | 2 | 454.5 | 6.5 |
| 0 2 9 | 3.2630 | 27.31 | 2 | 377.7 | 4.2 |
| 0 3 −3 | 3.2603 | 27.33 | 2 | 469.8 | 6.5 |
| 1 −2 8 | 3.2578 | 27.35 | 2 | 363.3 | 3.9 |
| 1 2 1 | 3.2478 | 27.44 | 2 | 405.3 | 4.8 |
| 0 3 −4 | 3.2160 | 27.72 | 2 | 432.5 | 5.3 |
| 1 2 2 | 3.2018 | 27.84 | 2 | 591.1 | 9.9 |
| 0 2 −11 | 3.1770 | 28.06 | 2 | 445.7 | 5.5 |
| 1 2 3 | 3.1404 | 28.40 | 2 | 517.9 | 7.3 |
| 1 1 −10 | 3.1037 | 28.74 | 2 | 823.5 | 17.9 |
| 1 1 9 | 3.0765 | 29.00 | 2 | 1028.5 | 27.4 |
| 1 −3 1 | 3.0504 | 29.25 | 2 | 977.6 | 24.3 |
| 1 −3 0 | 3.0433 | 29.32 | 2 | 643.8 | 10.5 |
| −1 3 1 | 3.0209 | 29.55 | 2 | 455.9 | 5.2 |
| 0 2 −12 | 3.0016 | 29.74 | 2 | 392.2 | 3.8 |
| 1 2 −7 | 2.9772 | 29.99 | 2 | 442.0 | 4.7 |
| 1 1 −11 | 2.9512 | 30.26 | 2 | 965.5 | 22.1 |
| 1 1 10 | 2.9254 | 30.53 | 2 | 436.3 | 4.4 |
| 1 0 12 | 2.8895 | 30.92 | 2 | 445.7 | 4.5 |
| 1 0 13 | 2.7331 | 32.74 | 2 | 471.4 | 4.4 |
| 1 −2 12 | 2.7105 | 33.02 | 2 | 553.3 | 6.0 |
| −1 1 13 | 2.7067 | 33.07 | 2 | 545.9 | 5.8 |
| 2 −1 0 | 2.6336 | 34.01 | 2 | 864.8 | 13.8 |
| −2 1 1 | 2.6288 | 34.08 | 2 | 575.1 | 6.1 |
| 2 −1 1 | 2.6284 | 34.08 | 2 | 800.1 | 11.7 |
| 2 0 0 | 2.5943 | 34.55 | 2 | 487.1 | 4.2 |
| 2 0 −1 | 2.5934 | 34.56 | 2 | 550.4 | 5.4 |
| 1 0 14 | 2.5899 | 34.61 | 2 | 481.8 | 4.1 |
| 1 −3 10 | 2.5570 | 35.07 | 2 | 732.8 | 9.2 |
| 0 2 −15 | 2.5533 | 35.12 | 2 | 757.9 | 9.9 |
| 2 0 4 | 2.5058 | 35.81 | 2 | 590.7 | 5.7 |
| 2 0 −5 | 2.4985 | 35.91 | 2 | 782.8 | 10.0 |
| 2 −2 0 | 2.4967 | 35.94 | 2 | 886.7 | 12.8 |
| 2 −2 1 | 2.4955 | 35.96 | 2 | 565.5 | 5.2 |
| 1 3 3 | 2.4871 | 36.08 | 2 | 722.5 | 8.4 |
| 1 −1 15 | 2.4847 | 36.12 | 2 | 1066.3 | 18.3 |
| 0 2 14 | 2.4845 | 36.12 | 2 | 999.6 | 16.1 |
| −1 3 9 | 2.4815 | 36.17 | 2 | 1171.3 | 22.1 |
| 1 3 −6 | 2.4760 | 36.25 | 2 | 804.4 | 10.4 |
| 1 −3 11 | 2.4727 | 36.30 | 2 | 765.2 | 9.3 |
| 0 4 −2 | 2.4693 | 36.35 | 2 | 1288.6 | 26.4 |
| 0 4 −1 | 2.4690 | 36.36 | 2 | 525.3 | 4.4 |
| 2 0 5 | 2.4640 | 36.44 | 2 | 822.2 | 10.7 |
| 0 4 −3 | 2.4613 | 36.48 | 2 | 836.6 | 11.0 |
| 1 0 15 | 2.4588 | 36.51 | 2 | 677.5 | 7.2 |
| 2 0 −6 | 2.4555 | 36.56 | 2 | 604.1 | 5.7 |
| 1 3 4 | 2.4466 | 36.70 | 2 | 836.2 | 10.9 |
| 0 4 −4 | 2.4452 | 36.72 | 2 | 501.4 | 3.9 |
| −1 1 15 | 2.4399 | 36.81 | 2 | 1381.3 | 29.5 |
| 1 3 −7 | 2.4338 | 36.90 | 2 | 739.9 | 8.4 |
| 0 2 −16 | 2.4272 | 37.01 | 2 | 831.0 | 10.6 |
| 1 3 −8 | 2.3861 | 37.67 | 2 | 523.1 | 4.0 |
| 0 2 15 | 2.3639 | 38.04 | 2 | 559.9 | 4.5 |
| 1 0 16 | 2.3387 | 38.46 | 2 | 761.7 | 8.1 |
| 2 −2 9 | 2.2262 | 40.49 | 2 | 642.4 | 5.2 |
| 2 1 7 | 2.1981 | 41.03 | 2 | 604.6 | 4.4 |
| −2 2 9 | 2.1875 | 41.24 | 2 | 787.4 | 7.5 |
| 0 4 −11 | 2.1637 | 41.71 | 2 | 818.2 | 7.8 |
| 0 4 8 | 2.1599 | 41.79 | 2 | 1043.0 | 12.7 |
| 2 2 −1 | 2.1389 | 42.22 | 2 | 646.1 | 4.8 |
| 2 2 −2 | 2.1371 | 42.25 | 2 | 612.9 | 4.3 |
| −2 2 10 | 2.1324 | 42.35 | 2 | 746.3 | 6.3 |
| 0 0 20 | 2.1224 | 42.56 | 2 | 974.3 | 10.6 |
| 2 −2 11 | 2.1168 | 42.68 | 2 | 956.2 | 10.2 |
| 0 1 −20 | 2.1138 | 42.74 | 2 | 594.2 | 3.9 |
| 0 4 −12 | 2.1098 | 42.83 | 2 | 725.6 | 5.8 |
| 0 4 9 | 2.1059 | 42.91 | 2 | 632.2 | 4.4 |
| 2 −4 3 | 1.9761 | 45.89 | 2 | 625.4 | 3.7 |
| 1 1 −20 | 1.9470 | 46.61 | 2 | 724.3 | 4.8 |
| 1 3 13 | 1.9407 | 46.77 | 2 | 863.4 | 6.8 |
| 2 0 −15 | 1.9365 | 46.88 | 2 | 831.2 | 6.2 |
| 1 −5 6 | 1.9353 | 46.91 | 2 | 682.8 | 4.2 |
| 2 −4 6 | 1.9341 | 46.94 | 2 | 826.4 | 6.1 |
| −2 4 4 | 1.9290 | 47.07 | 2 | 780.4 | 5.4 |
| −1 5 3 | 1.9276 | 47.11 | 2 | 846.8 | 6.4 |
| 2 2 −11 | 1.9169 | 47.39 | 2 | 897.5 | 7.1 |
| 1 −5 7 | 1.9164 | 47.40 | 2 | 688.4 | 4.2 |
| 2 2 9 | 1.9034 | 47.74 | 2 | 866.6 | 6.5 |
| 2 0 15 | 1.8890 | 48.13 | 2 | 720.0 | 4.4 |
| 2 3 −3 | 1.8716 | 48.61 | 2 | 762.9 | 4.8 |
| 1 3 −17 | 1.8667 | 48.74 | 2 | 968.1 | 7.7 |
| 1 3 −18 | 1.8110 | 50.34 | 2 | 767.0 | 4.5 |
| 1 −4 18 | 1.7512 | 52.19 | 2 | 795.6 | 4.5 |
| −1 3 19 | 1.7452 | 52.38 | 2 | 884.2 | 5.5 |
| 1 5 −2 | 1.7419 | 52.49 | 2 | 981.2 | 6.7 |
| 2 −5 3 | 1.7329 | 52.78 | 2 | 798.5 | 4.4 |
| −3 3 4 | 1.6391 | 56.06 | 2 | 936.8 | 5.3 |
| 0 4 18 | 1.6315 | 56.35 | 2 | 870.4 | 4.5 |
| −1 5 13 | 1.6287 | 56.45 | 2 | 1052.4 | 6.5 |
| 3 −3 6 | 1.6280 | 56.48 | 2 | 984.8 | 5.7 |
| 3 1 4 | 1.6222 | 56.70 | 2 | 964.2 | 5.4 |
| 3 1 −6 | 1.6221 | 56.70 | 2 | 952.4 | 5.3 |
| 0 6 −7 | 1.6201 | 56.78 | 2 | 812.9 | 3.9 |
| −2 4 14 | 1.6197 | 56.79 | 2 | 832.3 | 4.0 |
| 0 2 24 | 1.6192 | 56.81 | 2 | 911.8 | 4.8 |
| 1 5 −12 | 1.6143 | 57.00 | 2 | 988.9 | 5.7 |
| 0 6 3 | 1.6130 | 57.05 | 2 | 1166.7 | 7.8 |
| −1 1 25 | 1.5972 | 57.67 | 2 | 898.7 | 4.5 |
| 2 −2 21 | 1.5876 | 58.05 | 2 | 1004.6 | 5.6 |
| 0 6 13 | 1.4160 | 65.91 | 2 | 1005.3 | 4.2 |

### Limits

Texture, absorption, anomalous scattering and diffuse scattering are left out. The peaks' angles have no error bar, since PET-MAD's relaxed structure is too far from DFT's for their lines to be compared. No thermal factors or expansion could be calculated for S6, since too many of its interpolated phonons in PET-MAD are imaginary. Neutrons are strongly absorbed by natural Hg, and that absorption is left out. No neutron scattering length is tabulated for Fr in pymatgen, so there is no neutron pattern.

## Optical properties of Fr5Hg in polymorph S6

It is one ordered structure, in space group P1.

#### Set-up

The cell has 24 atoms, and these vectors in Å, which fix the axes x, y and z and all fractional coordinates: a₁ = (5.2830, 0.0000, 0.0000); a₂ = (-1.8769, 9.8808, 0.0000); a₃ = (-0.3550, -3.7929, 42.4479). The ground state is that of r²SCAN+rVV10 in VASP, at 600 eV on a 7×4×1 mesh, with 260 valence electrons.

```
       N       E                     dE             d eps       ncg     rms          rms(c)
DAV:   1    -0.143581728759E+04   -0.14358E+04   -0.11220E+01  5820   0.863E+00    0.178E+01
DAV:   2    -0.143495217823E+04    0.86511E+00   -0.63816E+00  7410   0.379E+00    0.427E+00
DAV:   3    -0.143497923035E+04   -0.27052E-01   -0.28021E-01  7095   0.127E+00    0.312E+00
DAV:   4    -0.143497524609E+04    0.39843E-02   -0.71785E-02  8400   0.622E-01    0.189E+00
DAV:   5    -0.143497830591E+04   -0.30598E-02   -0.41491E-02  6780   0.359E-01    0.405E-01
DAV:   6    -0.143498015543E+04   -0.18495E-02   -0.87964E-03  7290   0.198E-01    0.213E-01
DAV:   7    -0.143498060213E+04   -0.44670E-03   -0.10489E-03  7785   0.871E-02    0.137E-01
DAV:   8    -0.143498095735E+04   -0.35522E-03   -0.51180E-04  5295   0.613E-02    0.599E-02
DAV:   9    -0.143498107411E+04   -0.11675E-03   -0.21874E-04  6120   0.370E-02    0.347E-02
DAV:  10    -0.143498109984E+04   -0.25727E-04   -0.28232E-05  4350   0.167E-02    0.294E-02
DAV:  11    -0.143498112713E+04   -0.27297E-04   -0.54813E-05  4920   0.221E-02    0.190E-02
DAV:  12    -0.143498113571E+04   -0.85774E-05   -0.16707E-05  4575   0.118E-02    0.534E-03
DAV:  13    -0.143498113685E+04   -0.11385E-05   -0.23266E-06  3150   0.798E-03
   1 F= -.14349811E+04 E0= -.14349262E+04  d E =-.109781E+00
```

Its density was then held while many empty bands were found on other meshes. ε₂ is the sum of the squared dipoles of all the vertical transitions at each energy, broadened by Gaussians of 0.2 eV, and ε₁ follows from it by the Kramers–Kronig relation. This treats electrons and holes as independent, so it has no excitons, no local fields and no transitions that need a phonon. These are the optical run's main settings.

```
ENCUT = 600
NBANDS = 726
ISMEAR = 0
SIGMA = 0.2
METAGGA = R2SCAN
LUSE_VDW = True
BPARAM = 11.95
CPARAM = 0.0093
ICHARG = 11
LOPTICS = True
OMEGAMAX = 120
NEDOS = 12001
CSHIFT = 0.01
```

#### Convergence

Bands cross the Fermi level, so there is no gap, and the free electrons screen light with a plasma energy ωp, which their velocities at the Fermi level set. The run has no spin. Magnetic order or a larger cell, which it doesn't allow, could open a gap. A run is complete up to its top band's lowest level, measured from the Fermi level, and VASP rounds the number of bands up to suit its processors.

On the 4×2×2 mesh VASP gives this tensor of ωp², in eV²:

```
 plasma frequency squared (from intraband transitions)
       2.689      -0.384       0.167
      -0.384       1.767       0.307
       0.167       0.307       2.771
```

On the 4×3×2 mesh VASP gives this tensor of ωp², in eV²:

```
 plasma frequency squared (from intraband transitions)
       6.348      -0.300       0.034
      -0.300       3.185       0.353
       0.034       0.353       3.880
```

On the 5×3×2 mesh VASP gives this tensor of ωp², in eV²:

```
 plasma frequency squared (from intraband transitions)
       5.040      -0.841      -0.080
      -0.841       2.850       0.324
      -0.080       0.324       3.449
```

| Mesh | Distinct points | Bands | Complete to (eV) | ωp² along x (eV²) | Along y | Along z |
| --- | --- | --- | --- | --- | --- | --- |
| 4×2×2 | 12 | 780 | 20.94 | 2.69 | 1.77 | 2.77 |
| 4×3×2 | 14 | 780 | 20.93 | 6.35 | 3.19 | 3.88 |
| 5×3×2 | 16 | 780 | 20.97 | 5.04 | 2.85 | 3.45 |

A metal's sums are rough, so the meshes are averaged. The free electrons add −ωp² / (ω (ω + iγ)) to the tensor, with an assumed damping γ of 0.1 eV. VASP's mean ωp² is 3.553 eV², whose root is 1.88 eV. That is rough, and its filling is smeared by 0.2 eV. The calculation of the carriers, which interpolates the bands to a far denser mesh, gave principal plasma energies of 1.453, 1.564 and 2.085 eV. Those are used from here on, along their own axes: 1.453 eV along (-0.01, -0.21, 0.98), 1.564 eV along (0.07, 0.97, 0.21) and 2.085 eV along (1.00, -0.07, 0.00).

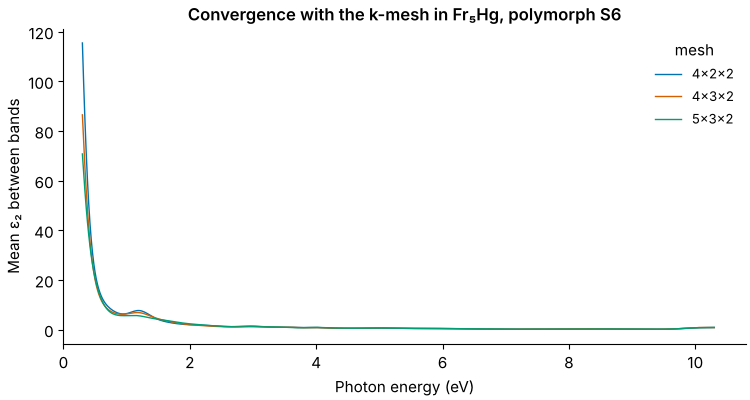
The mean ε₂ of transitions between bands on each k-mesh, as calculated, with no shift and no further smoothing.

#### The spectrum

 These are rows of VASP's imaginary part, every 0.1 eV and then every 0.5, on the 5×3×2 mesh, which has only the transitions between bands.

```
  frequency dependent IMAGINARY DIELECTRIC FUNCTION (independent particle, no local field effects) density-density
     E(ev)      X         Y         Z
    0.100000   28.784083  139.581282  104.284209
    0.200000   38.259095  152.943094  126.205851
    0.300000   33.349767   91.285767   87.604552
    0.400000   25.845068   42.554594   46.080835
    0.500000   18.710559   21.150950   22.619094
    0.600000   12.063148   12.161033   12.556010
    0.700000    7.521402    7.884105    8.565248
    0.800000    5.676049    6.160807    6.764212
    0.900000    5.462143    5.748903    5.799345
    1.000000    5.706527    5.824104    5.424718
    1.100000    5.769388    5.883309    5.535758
    1.200000    5.491192    5.546390    5.682687
    1.300000    5.062111    4.784859    5.486539
    1.400000    4.730972    4.010715    5.027224
    1.500000    4.527635    3.541006    4.474427
    1.600000    4.297581    3.295397    3.852677
    1.700000    3.946655    3.081539    3.214138
    1.800000    3.497547    2.821154    2.686640
    1.900000    3.009705    2.545378    2.355488
    2.000000    2.556217    2.307484    2.180899
    2.100000    2.195162    2.105501    2.044096
    2.200000    1.930405    1.896087    1.874390
    2.300000    1.741272    1.646250    1.700547
    2.400000    1.617111    1.376864    1.565653
    2.500000    1.520356    1.136652    1.455540
    2.600000    1.427322    0.942766    1.339813
    2.700000    1.410518    0.796138    1.222983
    2.800000    1.566888    0.703794    1.139312
    2.900000    1.802703    0.658673    1.116407
    3.000000    1.795673    0.636472    1.174709
    3.100000    1.431439    0.617347    1.362553
    3.200000    1.015289    0.596180    1.681011
    3.300000    0.811777    0.574427    1.928083
    3.400000    0.782312    0.555733    1.839045
    3.500000    0.782879    0.547197    1.479853
    3.600000    0.751599    0.554555    1.166209
    3.700000    0.748616    0.576971    1.017514
    3.800000    0.877458    0.611941    0.923238
    3.900000    1.128491    0.659890    0.806977
    4.000000    1.287187    0.709281    0.697969
    4.100000    1.166520    0.735448    0.630960
    4.200000    0.881520    0.728249    0.608276
    4.300000    0.654458    0.698034    0.620505
    4.400000    0.547005    0.661755    0.643078
    4.500000    0.505541    0.632924    0.648686
    4.600000    0.483063    0.628190    0.635943
    4.700000    0.473646    0.676159    0.617465
    4.800000    0.483383    0.774140    0.598305
    4.900000    0.498619    0.856528    0.579619
    5.000000    0.497036    0.862021    0.556290
    5.100000    0.475191    0.805186    0.520365
    5.200000    0.443731    0.750966    0.475350
    5.300000    0.410962    0.750816    0.429601
    5.400000    0.382666    0.807098    0.389360
    5.500000    0.359861    0.863468    0.360857
    5.600000    0.335391    0.845799    0.345009
    5.700000    0.305381    0.752394    0.336817
    5.800000    0.277587    0.657037    0.332560
    5.900000    0.261365    0.608697    0.329467
    6.000000    0.258615    0.590771    0.322472
    6.100000    0.264814    0.575275    0.308467
    6.200000    0.272513    0.559827    0.288679
    6.300000    0.276557    0.532874    0.265136
    6.400000    0.276257    0.476175    0.239274
    6.500000    0.269897    0.409215    0.213621
    6.600000    0.255205    0.360204    0.193690
    6.700000    0.235989    0.326285    0.183876
    6.800000    0.218378    0.293303    0.182430
    6.900000    0.202846    0.258671    0.185510
    7.000000    0.188625    0.229274    0.190724
    7.100000    0.180210    0.212399    0.195880
    7.200000    0.181385    0.208780    0.203368
    7.300000    0.189937    0.212017    0.223539
    7.400000    0.202085    0.215483    0.259177
    7.500000    0.213770    0.219705    0.286548
    7.600000    0.219467    0.230796    0.278498
    7.700000    0.219752    0.250951    0.246677
    7.800000    0.223869    0.274532    0.224540
    7.900000    0.236178    0.295244    0.225092
    8.000000    0.248123    0.315123    0.241429
    8.100000    0.250995    0.341051    0.263005
    8.200000    0.246588    0.367731    0.278960
    8.300000    0.238818    0.376408    0.280568
    8.400000    0.229753    0.362292    0.268461
    8.500000    0.221938    0.346291    0.250004
    8.600000    0.212815    0.345789    0.230087
    8.700000    0.198715    0.349860    0.210205
    8.800000    0.182234    0.335866    0.192608
    8.900000    0.166387    0.299945    0.180991
    9.000000    0.151453    0.259569    0.175194
    9.100000    0.138682    0.230010    0.169864
    9.200000    0.130799    0.211840    0.162813
    9.300000    0.131034    0.200927    0.159751
    9.400000    0.144148    0.197302    0.169542
    9.500000    0.177960    0.207094    0.201003
    9.600000    0.243985    0.240928    0.263960
    9.700000    0.351808    0.306304    0.361831
    9.800000    0.494167    0.403539    0.482967
    9.900000    0.640197    0.525630    0.608663
   10.000000    0.757247    0.653872    0.716773
   10.100000    0.835453    0.762576    0.786446
   10.200000    0.882122    0.836617    0.828312
   10.300000    0.913521    0.879741    0.883048
   10.500000    0.968280    0.915145    1.014737
   11.000000    1.183076    1.143608    1.241037
   11.500000    1.701630    1.710981    1.622805
   12.000000    1.624538    1.729857    1.602854
   12.500000    1.224514    1.220258    1.378054
   13.000000    1.154347    1.188541    1.242302
   13.500000    1.629140    1.470807    1.498162
   14.000000    1.558901    1.633762    1.567239
   14.500000    1.695625    1.702621    1.671049
   15.000000    1.512546    1.351981    1.375371
   15.500000    1.133454    1.127157    1.186278
   16.000000    1.397678    1.547088    1.456184
   16.500000    1.069120    1.051542    1.018495
   17.000000    0.788340    0.710759    0.730564
   17.500000    0.563484    0.541367    0.578408
   18.000000    0.500866    0.550909    0.545469
   18.500000    0.385724    0.467769    0.448698
   19.000000    0.366217    0.430762    0.419552
   19.500000    0.364455    0.338916    0.347052
   20.000000    0.466376    0.305946    0.295871
   20.500000    0.210135    0.234578    0.250634
```

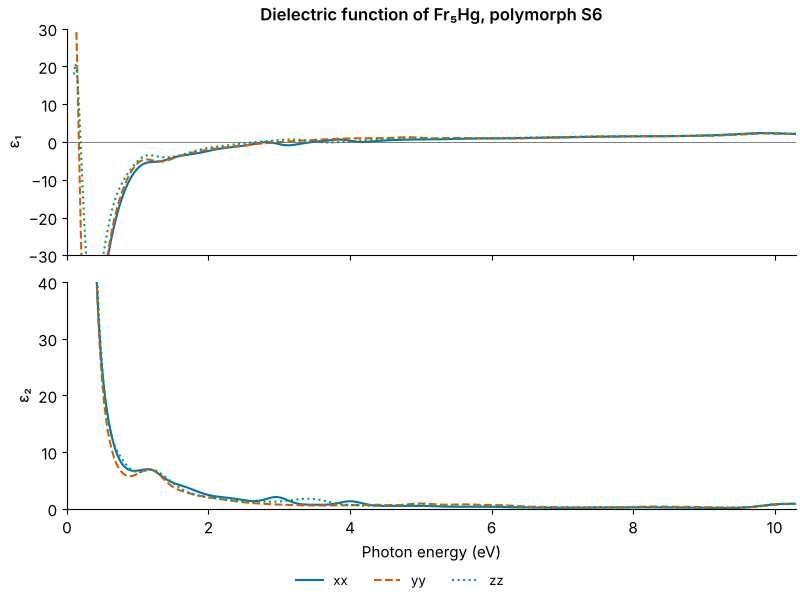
The real (top) and imaginary (bottom) diagonal parts of the dielectric tensor from independent transitions in r²SCAN+rVV10, with the free electrons' term. It is drawn from 0.1 eV, with the scales cut.

The table gives the tensor that results, in the axes above, each value as a mean over 0.02 eV. The complex index is n + ik = √ε, the absorption coefficient is α = 4πk/λ, and the reflectance face on is |(√ε − 1)/(√ε + 1)|². In the table n, k and α are those of the mean of the tensor's diagonal, and R is the mean over its three principal polarisations.

| Energy (eV) | ε₁ xx | ε₁ yy | ε₁ zz | ε₂ xx | ε₂ yy | ε₂ zz | n | k | α (1/µm) | R (%) |
| --- | --- | --- | --- | --- | --- | --- | --- | --- | --- | --- |
| 0.2 | -65.10 | -27.08 | -2.92 | 191.65 | 198.15 | 138.87 | 8.584 | 10.265 | 20.81 | 82.3 |
| 0.3 | -79.39 | -71.51 | -37.06 | 101.22 | 108.99 | 92.23 | 5.293 | 9.522 | 28.95 | 83.5 |
| 0.4 | -61.32 | -61.05 | -41.79 | 46.61 | 47.73 | 49.32 | 3.000 | 7.982 | 32.36 | 84.8 |
| 0.5 | -41.12 | -40.88 | -31.52 | 24.19 | 22.07 | 24.86 | 1.846 | 6.422 | 32.55 | 84.9 |
| 0.6 | -28.23 | -27.03 | -20.98 | 14.76 | 12.25 | 14.51 | 1.327 | 5.213 | 31.70 | 83.5 |
| 0.7 | -19.71 | -18.11 | -14.19 | 9.90 | 7.93 | 10.47 | 1.096 | 4.305 | 30.55 | 80.7 |
| 0.8 | -13.68 | -12.10 | -10.15 | 7.59 | 6.16 | 8.37 | 1.022 | 3.608 | 29.26 | 76.0 |
| 0.9 | -9.57 | -8.08 | -7.29 | 6.78 | 5.76 | 6.99 | 1.059 | 3.072 | 28.02 | 69.0 |
| 1.0 | -6.99 | -5.62 | -5.04 | 6.73 | 6.17 | 6.44 | 1.193 | 2.703 | 27.39 | 60.4 |
| 1.1 | -5.67 | -4.66 | -3.73 | 6.94 | 6.83 | 6.67 | 1.338 | 2.545 | 28.37 | 55.1 |
| 1.2 | -5.30 | -4.83 | -3.57 | 6.83 | 6.91 | 6.89 | 1.358 | 2.532 | 30.79 | 54.6 |
| 1.3 | -5.18 | -5.18 | -3.92 | 6.14 | 6.06 | 6.44 | 1.238 | 2.508 | 33.05 | 56.2 |
| 1.4 | -4.76 | -4.98 | -4.06 | 5.23 | 4.82 | 5.49 | 1.079 | 2.401 | 34.08 | 57.3 |
| 1.5 | -4.16 | -4.36 | -3.87 | 4.58 | 3.85 | 4.51 | 0.959 | 2.248 | 34.17 | 57.0 |
| 1.6 | -3.71 | -3.69 | -3.49 | 4.16 | 3.23 | 3.66 | 0.878 | 2.098 | 34.02 | 55.9 |
| 1.7 | -3.42 | -3.15 | -3.00 | 3.74 | 2.83 | 2.97 | 0.811 | 1.961 | 33.79 | 54.6 |
| 1.8 | -3.14 | -2.72 | -2.45 | 3.26 | 2.51 | 2.47 | 0.753 | 1.826 | 33.31 | 53.1 |
| 1.9 | -2.79 | -2.34 | -1.94 | 2.79 | 2.23 | 2.18 | 0.710 | 1.691 | 32.57 | 50.8 |
| 2.0 | -2.38 | -2.01 | -1.55 | 2.42 | 2.01 | 2.03 | 0.687 | 1.566 | 31.75 | 47.9 |
| 2.1 | -1.98 | -1.74 | -1.29 | 2.18 | 1.82 | 1.89 | 0.674 | 1.458 | 31.03 | 45.1 |
| 2.2 | -1.68 | -1.51 | -1.08 | 2.03 | 1.65 | 1.71 | 0.660 | 1.363 | 30.40 | 42.7 |
| 2.3 | -1.45 | -1.31 | -0.84 | 1.89 | 1.47 | 1.53 | 0.640 | 1.270 | 29.61 | 40.4 |
| 2.4 | -1.25 | -1.10 | -0.58 | 1.71 | 1.29 | 1.39 | 0.624 | 1.169 | 28.45 | 37.6 |
| 2.5 | -1.00 | -0.89 | -0.34 | 1.52 | 1.14 | 1.31 | 0.622 | 1.062 | 26.92 | 34.0 |
| 2.6 | -0.68 | -0.68 | -0.13 | 1.37 | 1.02 | 1.28 | 0.642 | 0.955 | 25.16 | 29.5 |
| 2.7 | -0.30 | -0.50 | 0.03 | 1.39 | 0.93 | 1.25 | 0.693 | 0.861 | 23.55 | 24.3 |
| 2.8 | -0.05 | -0.34 | 0.18 | 1.66 | 0.86 | 1.22 | 0.768 | 0.812 | 23.04 | 20.5 |
| 2.9 | -0.17 | -0.19 | 0.35 | 2.00 | 0.79 | 1.22 | 0.816 | 0.818 | 24.04 | 19.2 |
| 3.0 | -0.59 | -0.04 | 0.51 | 2.02 | 0.73 | 1.28 | 0.807 | 0.831 | 25.28 | 19.2 |
| 3.1 | -0.88 | 0.09 | 0.62 | 1.60 | 0.68 | 1.41 | 0.767 | 0.802 | 25.21 | 19.8 |
| 3.2 | -0.78 | 0.21 | 0.63 | 1.10 | 0.65 | 1.57 | 0.751 | 0.737 | 23.90 | 20.0 |
| 3.3 | -0.48 | 0.32 | 0.53 | 0.82 | 0.61 | 1.71 | 0.768 | 0.681 | 22.77 | 18.3 |
| 3.4 | -0.18 | 0.44 | 0.34 | 0.72 | 0.58 | 1.77 | 0.787 | 0.650 | 22.41 | 15.2 |
| 3.5 | 0.04 | 0.55 | 0.11 | 0.70 | 0.57 | 1.70 | 0.790 | 0.626 | 22.20 | 12.8 |
| 3.6 | 0.23 | 0.65 | -0.08 | 0.70 | 0.56 | 1.50 | 0.783 | 0.588 | 21.47 | 11.3 |
| 3.7 | 0.43 | 0.74 | -0.15 | 0.75 | 0.57 | 1.22 | 0.791 | 0.535 | 20.07 | 10.2 |
| 3.8 | 0.60 | 0.82 | -0.09 | 0.90 | 0.59 | 0.95 | 0.828 | 0.492 | 18.96 | 9.4 |
| 3.9 | 0.59 | 0.89 | 0.05 | 1.17 | 0.62 | 0.76 | 0.867 | 0.490 | 19.38 | 8.9 |
| 4.0 | 0.34 | 0.93 | 0.20 | 1.32 | 0.65 | 0.65 | 0.864 | 0.507 | 20.56 | 8.9 |
| 4.1 | 0.04 | 0.96 | 0.33 | 1.17 | 0.67 | 0.59 | 0.827 | 0.490 | 20.35 | 9.1 |
| 4.2 | -0.02 | 0.99 | 0.45 | 0.85 | 0.68 | 0.55 | 0.809 | 0.430 | 18.28 | 8.8 |
| 4.3 | 0.11 | 1.00 | 0.55 | 0.62 | 0.70 | 0.54 | 0.832 | 0.372 | 16.19 | 7.1 |
| 4.4 | 0.28 | 1.00 | 0.63 | 0.52 | 0.69 | 0.54 | 0.867 | 0.338 | 15.07 | 5.1 |
| 4.5 | 0.41 | 1.02 | 0.69 | 0.50 | 0.65 | 0.55 | 0.898 | 0.315 | 14.38 | 3.8 |
| 4.6 | 0.50 | 1.10 | 0.74 | 0.49 | 0.62 | 0.56 | 0.932 | 0.299 | 13.95 | 3.1 |
| 4.7 | 0.56 | 1.20 | 0.77 | 0.50 | 0.66 | 0.57 | 0.967 | 0.297 | 14.17 | 2.9 |
| 4.8 | 0.61 | 1.26 | 0.79 | 0.51 | 0.76 | 0.59 | 0.992 | 0.312 | 15.17 | 2.9 |
| 4.9 | 0.64 | 1.22 | 0.79 | 0.51 | 0.88 | 0.58 | 0.995 | 0.332 | 16.47 | 3.1 |
| 5.0 | 0.65 | 1.10 | 0.78 | 0.50 | 0.93 | 0.56 | 0.980 | 0.340 | 17.21 | 3.2 |
| 5.1 | 0.66 | 1.00 | 0.79 | 0.47 | 0.88 | 0.53 | 0.960 | 0.326 | 16.87 | 2.9 |
| 5.2 | 0.68 | 0.98 | 0.80 | 0.43 | 0.78 | 0.50 | 0.953 | 0.298 | 15.73 | 2.5 |
| 5.3 | 0.73 | 1.02 | 0.82 | 0.39 | 0.72 | 0.46 | 0.963 | 0.272 | 14.62 | 2.1 |
| 5.4 | 0.78 | 1.07 | 0.84 | 0.36 | 0.72 | 0.43 | 0.979 | 0.256 | 14.03 | 1.8 |
| 5.5 | 0.82 | 1.08 | 0.87 | 0.35 | 0.75 | 0.39 | 0.993 | 0.249 | 13.90 | 1.7 |
| 5.6 | 0.87 | 1.04 | 0.91 | 0.34 | 0.77 | 0.36 | 1.000 | 0.245 | 13.90 | 1.6 |
| 5.7 | 0.90 | 1.00 | 0.96 | 0.34 | 0.75 | 0.34 | 1.005 | 0.238 | 13.75 | 1.5 |
| 5.8 | 0.93 | 0.98 | 0.99 | 0.35 | 0.70 | 0.34 | 1.010 | 0.230 | 13.51 | 1.4 |
| 5.9 | 0.94 | 0.98 | 1.01 | 0.36 | 0.66 | 0.34 | 1.015 | 0.224 | 13.37 | 1.3 |
| 6.0 | 0.94 | 0.99 | 1.03 | 0.36 | 0.64 | 0.33 | 1.016 | 0.219 | 13.29 | 1.3 |
| 6.1 | 0.94 | 0.97 | 1.04 | 0.32 | 0.63 | 0.32 | 1.014 | 0.210 | 12.98 | 1.2 |
| 6.2 | 0.96 | 0.93 | 1.05 | 0.29 | 0.59 | 0.30 | 1.010 | 0.195 | 12.26 | 1.1 |
| 6.3 | 0.99 | 0.91 | 1.07 | 0.26 | 0.52 | 0.27 | 1.012 | 0.175 | 11.16 | 0.9 |
| 6.4 | 1.03 | 0.93 | 1.09 | 0.25 | 0.44 | 0.24 | 1.020 | 0.153 | 9.91 | 0.7 |
| 6.5 | 1.05 | 0.97 | 1.13 | 0.23 | 0.38 | 0.22 | 1.034 | 0.134 | 8.81 | 0.5 |
| 6.6 | 1.08 | 1.02 | 1.17 | 0.21 | 0.34 | 0.20 | 1.051 | 0.119 | 7.97 | 0.4 |
| 6.7 | 1.11 | 1.06 | 1.21 | 0.19 | 0.32 | 0.19 | 1.068 | 0.108 | 7.37 | 0.4 |
| 6.8 | 1.15 | 1.09 | 1.25 | 0.17 | 0.29 | 0.19 | 1.084 | 0.100 | 6.90 | 0.4 |
| 6.9 | 1.20 | 1.13 | 1.28 | 0.16 | 0.27 | 0.19 | 1.100 | 0.093 | 6.48 | 0.4 |
| 7.0 | 1.24 | 1.17 | 1.31 | 0.16 | 0.24 | 0.18 | 1.117 | 0.086 | 6.09 | 0.5 |
| 7.1 | 1.28 | 1.22 | 1.35 | 0.16 | 0.22 | 0.18 | 1.136 | 0.082 | 5.89 | 0.6 |
| 7.2 | 1.32 | 1.27 | 1.40 | 0.17 | 0.21 | 0.18 | 1.156 | 0.082 | 5.95 | 0.7 |
| 7.3 | 1.34 | 1.32 | 1.45 | 0.18 | 0.21 | 0.21 | 1.173 | 0.086 | 6.34 | 0.8 |
| 7.4 | 1.37 | 1.36 | 1.47 | 0.19 | 0.21 | 0.25 | 1.186 | 0.093 | 6.97 | 0.9 |
| 7.5 | 1.39 | 1.40 | 1.46 | 0.20 | 0.22 | 0.29 | 1.194 | 0.099 | 7.55 | 1.0 |
| 7.6 | 1.41 | 1.44 | 1.43 | 0.21 | 0.23 | 0.29 | 1.199 | 0.101 | 7.76 | 1.0 |
| 7.7 | 1.44 | 1.47 | 1.43 | 0.21 | 0.25 | 0.25 | 1.207 | 0.099 | 7.71 | 1.1 |
| 7.8 | 1.46 | 1.50 | 1.47 | 0.23 | 0.27 | 0.23 | 1.219 | 0.099 | 7.82 | 1.2 |
| 7.9 | 1.47 | 1.53 | 1.51 | 0.24 | 0.29 | 0.23 | 1.230 | 0.103 | 8.25 | 1.3 |
| 8.0 | 1.48 | 1.55 | 1.54 | 0.25 | 0.31 | 0.25 | 1.239 | 0.109 | 8.87 | 1.4 |
| 8.1 | 1.49 | 1.57 | 1.56 | 0.25 | 0.35 | 0.27 | 1.245 | 0.117 | 9.62 | 1.5 |
| 8.2 | 1.50 | 1.56 | 1.55 | 0.25 | 0.38 | 0.29 | 1.245 | 0.124 | 10.27 | 1.5 |
| 8.3 | 1.51 | 1.54 | 1.54 | 0.24 | 0.39 | 0.29 | 1.242 | 0.124 | 10.44 | 1.5 |
| 8.4 | 1.52 | 1.52 | 1.54 | 0.24 | 0.38 | 0.27 | 1.242 | 0.118 | 10.07 | 1.5 |
| 8.5 | 1.54 | 1.53 | 1.56 | 0.23 | 0.36 | 0.24 | 1.247 | 0.111 | 9.54 | 1.5 |
| 8.6 | 1.55 | 1.55 | 1.58 | 0.22 | 0.35 | 0.23 | 1.254 | 0.105 | 9.13 | 1.5 |
| 8.7 | 1.58 | 1.56 | 1.61 | 0.20 | 0.34 | 0.21 | 1.262 | 0.099 | 8.75 | 1.5 |
| 8.8 | 1.61 | 1.56 | 1.65 | 0.18 | 0.33 | 0.19 | 1.270 | 0.092 | 8.22 | 1.6 |
| 8.9 | 1.65 | 1.57 | 1.69 | 0.16 | 0.30 | 0.18 | 1.281 | 0.083 | 7.52 | 1.7 |
| 9.0 | 1.69 | 1.60 | 1.73 | 0.14 | 0.27 | 0.17 | 1.297 | 0.074 | 6.78 | 1.8 |
| 9.1 | 1.75 | 1.65 | 1.78 | 0.13 | 0.24 | 0.16 | 1.316 | 0.067 | 6.15 | 2.0 |
| 9.2 | 1.82 | 1.70 | 1.84 | 0.12 | 0.21 | 0.15 | 1.339 | 0.061 | 5.71 | 2.2 |
| 9.3 | 1.89 | 1.77 | 1.91 | 0.13 | 0.20 | 0.15 | 1.365 | 0.059 | 5.52 | 2.4 |
| 9.4 | 1.98 | 1.85 | 1.99 | 0.14 | 0.19 | 0.16 | 1.395 | 0.059 | 5.65 | 2.8 |
| 9.5 | 2.08 | 1.94 | 2.09 | 0.17 | 0.20 | 0.19 | 1.429 | 0.065 | 6.30 | 3.2 |
| 9.6 | 2.19 | 2.05 | 2.21 | 0.23 | 0.24 | 0.24 | 1.468 | 0.081 | 7.89 | 3.7 |
| 9.7 | 2.29 | 2.16 | 2.32 | 0.34 | 0.31 | 0.35 | 1.506 | 0.111 | 10.94 | 4.3 |
| 9.8 | 2.36 | 2.24 | 2.38 | 0.49 | 0.44 | 0.52 | 1.533 | 0.157 | 15.58 | 4.8 |
| 9.9 | 2.35 | 2.26 | 2.36 | 0.65 | 0.58 | 0.69 | 1.540 | 0.208 | 20.90 | 5.2 |
| 10.0 | 2.29 | 2.23 | 2.28 | 0.78 | 0.71 | 0.81 | 1.527 | 0.251 | 25.43 | 5.3 |
| 10.1 | 2.22 | 2.17 | 2.20 | 0.85 | 0.79 | 0.85 | 1.506 | 0.276 | 28.25 | 5.2 |
| 10.2 | 2.16 | 2.11 | 2.15 | 0.88 | 0.83 | 0.85 | 1.491 | 0.286 | 29.60 | 5.1 |
| 10.5 | 2.12 | 2.08 | 2.18 | 0.97 | 0.86 | 0.96 | 1.491 | 0.311 | 33.14 | 5.4 |
| 11.0 | 2.21 | 2.28 | 2.20 | 1.14 | 1.12 | 1.21 | 1.539 | 0.375 | 41.86 | 6.6 |
| 11.5 | 1.74 | 1.92 | 1.81 | 1.69 | 1.72 | 1.60 | 1.466 | 0.570 | 66.49 | 8.5 |
| 12.0 | 1.21 | 1.15 | 1.27 | 1.63 | 1.78 | 1.65 | 1.281 | 0.659 | 80.10 | 9.1 |
| 12.5 | 1.20 | 1.07 | 1.16 | 1.17 | 1.15 | 1.31 | 1.186 | 0.510 | 64.61 | 5.9 |
| 13.0 | 1.36 | 1.33 | 1.33 | 1.19 | 1.15 | 1.23 | 1.252 | 0.477 | 62.82 | 5.5 |
| 13.5 | 1.50 | 1.46 | 1.37 | 1.61 | 1.50 | 1.52 | 1.333 | 0.578 | 79.12 | 7.7 |
| 14.0 | 0.89 | 0.99 | 0.97 | 1.64 | 1.71 | 1.65 | 1.197 | 0.696 | 98.79 | 9.9 |
| 14.5 | 0.77 | 0.79 | 0.80 | 1.58 | 1.68 | 1.59 | 1.136 | 0.712 | 104.63 | 10.4 |
| 15.0 | 0.55 | 0.37 | 0.45 | 1.26 | 1.32 | 1.38 | 0.962 | 0.685 | 104.21 | 10.9 |
| 15.5 | 0.91 | 0.61 | 0.63 | 1.39 | 1.14 | 1.23 | 1.039 | 0.602 | 94.61 | 8.2 |
| 16.0 | -0.04 | 0.46 | 0.35 | 1.79 | 1.56 | 1.46 | 0.969 | 0.827 | 134.18 | 15.1 |
| 16.5 | -0.08 | -0.05 | 0.01 | 0.85 | 1.02 | 0.99 | 0.676 | 0.706 | 118.03 | 18.4 |
| 17.0 | 0.08 | 0.11 | 0.12 | 0.66 | 0.76 | 0.74 | 0.643 | 0.559 | 96.30 | 14.6 |
| 17.5 | 0.24 | 0.19 | 0.24 | 0.50 | 0.55 | 0.59 | 0.638 | 0.428 | 75.87 | 11.0 |
| 18.0 | 0.37 | 0.30 | 0.28 | 0.50 | 0.54 | 0.55 | 0.684 | 0.388 | 70.85 | 8.4 |
| 18.5 | 0.37 | 0.31 | 0.32 | 0.46 | 0.46 | 0.46 | 0.669 | 0.342 | 64.10 | 7.8 |
| 19.0 | 0.44 | 0.38 | 0.38 | 0.44 | 0.39 | 0.40 | 0.696 | 0.295 | 56.76 | 6.1 |
| 19.5 | 0.39 | 0.41 | 0.40 | 0.43 | 0.35 | 0.35 | 0.688 | 0.274 | 54.20 | 5.9 |
| 20.0 | 0.36 | 0.44 | 0.45 | 0.35 | 0.30 | 0.30 | 0.684 | 0.234 | 47.50 | 5.4 |
| 20.5 | 0.41 | 0.48 | 0.48 | 0.20 | 0.25 | 0.26 | 0.697 | 0.170 | 35.40 | 4.2 |

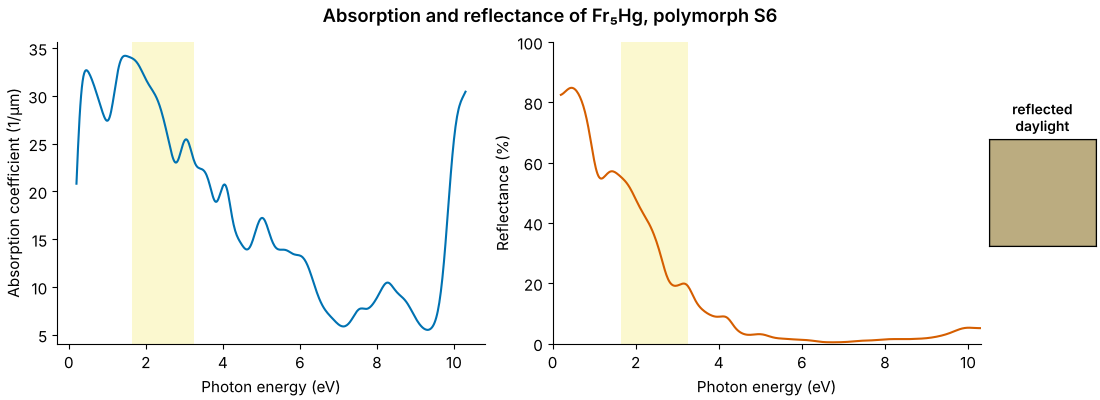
The absorption coefficient of the mean permittivity (left), and the reflectance face on as a mean over polarisations, smoothed by 0.05 eV (middle). Yellow marks the visible range. The square is the colour of reflected daylight.

Reflected daylight has the CIELAB coordinates L* 71, a* -1, b* 24, which is yellow.

These are the most prominent peaks of the mean ε₂ between bands below 10 eV, after smoothing by 0.1 eV.

| Energy (eV) | ε₂ |
| --- | --- |
| 8.26 | 0.30 |

#### Energy loss and films

A fast electron loses energy in proportion to −Im(1/ε), which peaks at a plasmon, where ε₁ passes through zero. A peak at which ε₁ stays far from zero comes from transitions between bands, and the main plasmon can lie above the range shown. Local fields, which are left out, move such peaks.

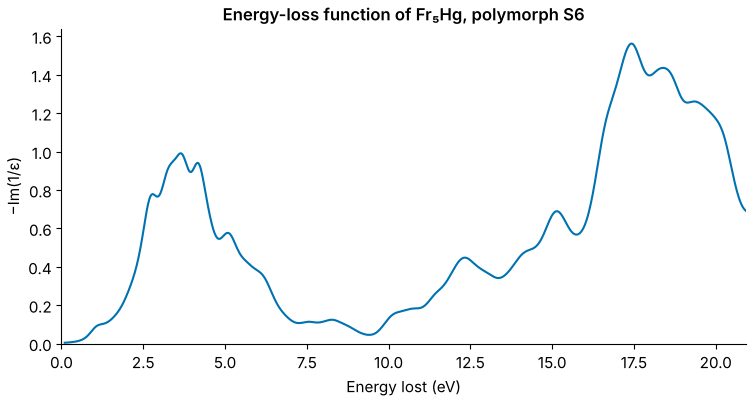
The loss function of the mean permittivity, as fast electrons would see it at small angles, smoothed by 0.1 eV.

| Peak (eV) | −Im(1/ε) | ε₁ there | ε₂ there |
| --- | --- | --- | --- |
| 3.64 | 0.99 | 0.29 | 0.89 |
| 17.42 | 1.56 | 0.20 | 0.56 |

A free-standing film of thickness d passes the share |(1 − r²) e^(iδ) / (1 − r² e^(2iδ))|² of the light, with r = (√ε − 1)/(√ε + 1) and δ = 2π √ε d/λ. The table gives it in %, for the mean permittivity.

| Wavelength (nm) | 5 nm | 20 nm | 50 nm |
| --- | --- | --- | --- |
| 193 | 95.3 | 82.8 | 62.8 |
| 248 | 92.1 | 72.8 | 45.4 |
| 355 | 91.7 | 70.7 | 40.7 |
| 405 | 90.6 | 67.5 | 36.3 |
| 486 | 92.0 | 70.8 | 39.2 |
| 589 | 89.9 | 64.0 | 30.2 |
| 656 | 88.7 | 60.5 | 26.5 |
| 1064 | 81.8 | 47.1 | 18.4 |
| 1550 | 85.3 | 50.2 | 18.2 |
| 2500 | 71.8 | 27.2 | 6.6 |

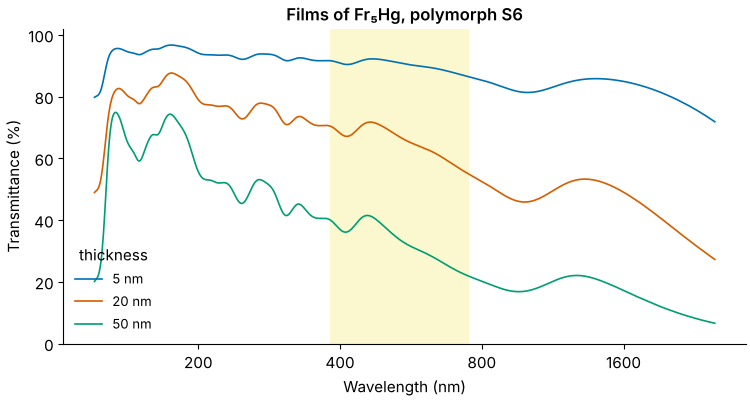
The transmittance of free-standing films of fine grains. Yellow marks the visible range.

#### Error bars

Each value was found again on each mesh alone. Its error bar is their standard deviation. The meshes are close to each other, and all have the same count along a₃, so that covers only part of the sampling's error, and not the smearing, the functional or the assumed damping. Every mesh has the carriers' plasma energies, whose own error is left out.

|  | Value | 4×2×2 | 4×3×2 | 5×3×2 | ± |
| --- | --- | --- | --- | --- | --- |
| Reflectance at 193 nm (%) | 0.6 | 0.6 | 0.6 | 0.7 | 0.1 |
| Reflectance at 450 nm (%) | 21.9 | 26.7 | 18.3 | 21.8 | 4.2 |
| Reflectance at 589 nm (%) | 45.0 | 49.7 | 46.0 | 39.6 | 5.1 |
| Reflectance at 1550 nm (%) | 76.0 | 79.2 | 74.1 | 72.4 | 3.5 |

#### Limits

n, k, α, the loss function and the films use the plain mean of ε, which is rough wherever ε₁ has unlike signs along the axes.



## Fermi surface and conduction of Fr5Hg (S6)

The bands are VASP's, in r²SCAN, with a Hubbard U where the polymorph has one.

The values are those of state S22, which stands for the polymorph.

The cell, in Å, is the one relaxed in r²SCAN+rVV10, with 24 atoms. Tensors are in its Cartesian frame.

```
    5.2830     0.0000     0.0000
   -1.8769     9.8808     0.0000
   -0.3550    -3.7929    42.4479
```

The density was found in r²SCAN without spin polarisation or U, in VASP, with plane waves to 500 eV on a 6×4×2 mesh. The levels were then calculated on a 14×8×4 mesh, at 228 distinct points, and BoltzTraP2's Fourier series carried them to a 99×49×11 one. The series was made smooth as if the cell were 22 Å long, since the dispersion along a longer one would fade between the calculated points. These are the levels of the 8 bands that come nearest to the Fermi level, in eV from VASP's value of it, at the 120 points where one is nearest.

| k | Band 125 | Band 126 | Band 127 | Band 129 | Band 131 | Band 132 | Band 133 | Band 134 |
| --- | --- | --- | --- | --- | --- | --- | --- | --- |
| (0.071, −0.25, 0.25) | −1.119 | −0.751 | −0.600 | −0.478 | −0.252 | −0.202 | −0.066 | 0.000 |
| (−0.143, 0.125, 0) | −0.891 | −0.763 | −0.531 | −0.221 | −0.001 | 0.013 | 0.024 | 0.090 |
| (0.5, 0.5, 0) | −0.026 | −0.004 | −0.001 | 0.020 | 0.195 | 0.222 | 0.331 | 0.376 |
| (0.071, 0, 0.25) | −0.938 | −0.912 | −0.606 | −0.252 | −0.016 | −0.008 | 0.001 | 0.016 |
| (−0.286, 0, 0.25) | −0.604 | −0.482 | −0.273 | 0.001 | 0.230 | 0.276 | 0.302 | 0.424 |
| (−0.071, 0, 0.25) | −0.968 | −0.885 | −0.604 | −0.212 | −0.012 | −0.009 | 0.001 | 0.016 |
| (−0.143, 0.125, 0.25) | −0.855 | −0.810 | −0.507 | −0.232 | −0.001 | 0.010 | 0.040 | 0.077 |
| (−0.429, 0.375, 0.25) | −0.268 | −0.121 | 0.001 | 0.159 | 0.291 | 0.320 | 0.374 | 0.482 |
| (0.5, 0.5, 0.25) | −0.031 | −0.006 | −0.001 | 0.022 | 0.136 | 0.289 | 0.331 | 0.376 |
| (0.143, −0.125, 0.25) | −0.898 | −0.764 | −0.519 | −0.252 | −0.005 | 0.001 | 0.029 | 0.078 |
| (0.5, 0.5, 0.5) | −0.036 | −0.006 | −0.001 | 0.023 | 0.090 | 0.327 | 0.356 | 0.370 |
| (0.071, 0, 0) | −0.958 | −0.906 | −0.572 | −0.220 | −0.040 | −0.010 | −0.002 | 0.021 |
| (0.214, 0.25, 0.25) | −0.711 | −0.554 | −0.537 | −0.383 | −0.214 | 0.002 | 0.061 | 0.198 |
| (−0.214, 0.375, 0.25) | −0.751 | −0.567 | −0.489 | −0.395 | −0.166 | −0.002 | 0.054 | 0.208 |
| (0.5, 0, 0.5) | −0.002 | 0.054 | 0.057 | 0.231 | 0.342 | 0.387 | 0.429 | 0.448 |
| (0.214, 0.125, 0.5) | −0.776 | −0.644 | −0.434 | −0.196 | −0.085 | 0.002 | 0.045 | 0.200 |
| (0.5, 0.375, 0) | −0.034 | −0.016 | 0.003 | 0.086 | 0.190 | 0.232 | 0.330 | 0.375 |
| (0.071, −0.125, 0.25) | −1.054 | −0.841 | −0.572 | −0.217 | −0.162 | −0.146 | −0.082 | −0.003 |
| (0.143, 0, 0) | −0.864 | −0.774 | −0.533 | −0.230 | −0.004 | 0.027 | 0.050 | 0.105 |
| (0, −0.375, 0.25) | −1.074 | −0.987 | −0.896 | −0.596 | −0.475 | −0.239 | −0.004 | 0.066 |
| (0.071, 0, 0.5) | −0.955 | −0.883 | −0.630 | −0.268 | −0.011 | −0.004 | 0.008 | 0.019 |
| (−0.143, 0.125, 0.5) | −0.868 | −0.805 | −0.494 | −0.264 | −0.004 | 0.008 | 0.036 | 0.072 |
| (0.357, 0.375, 0.5) | −0.369 | −0.335 | −0.237 | −0.064 | 0.092 | 0.197 | 0.325 | 0.393 |
| (−0.286, 0.375, 0.5) | −0.640 | −0.449 | −0.294 | −0.174 | 0.051 | 0.121 | 0.232 | 0.351 |
| (0.5, 0.25, 0.25) | −0.023 | 0.005 | 0.072 | 0.151 | 0.268 | 0.312 | 0.335 | 0.390 |
| (−0.286, 0.375, 0.25) | −0.642 | −0.427 | −0.319 | −0.173 | 0.073 | 0.122 | 0.212 | 0.324 |
| (0.286, 0.5, 0.25) | −0.546 | −0.501 | −0.461 | −0.306 | 0.005 | 0.018 | 0.097 | 0.428 |
| (−0.429, 0.5, 0.25) | −0.204 | −0.090 | −0.051 | 0.032 | 0.231 | 0.272 | 0.313 | 0.376 |
| (−0.357, −0.375, 0.25) | −0.391 | −0.307 | −0.279 | −0.080 | 0.042 | 0.269 | 0.299 | 0.363 |
| (0, 0, 0.5) | −0.994 | −0.906 | −0.673 | −0.267 | −0.027 | −0.018 | −0.005 | 0.009 |
| (0.143, 0, 0.5) | −0.860 | −0.791 | −0.515 | −0.258 | −0.005 | 0.028 | 0.059 | 0.095 |
| (0.357, 0, 0) | −0.412 | −0.308 | −0.006 | 0.092 | 0.374 | 0.409 | 0.497 | 0.562 |
| (0.357, 0.375, 0) | −0.360 | −0.329 | −0.230 | −0.087 | 0.129 | 0.205 | 0.278 | 0.363 |
| (0.143, 0, 0.25) | −0.837 | −0.810 | −0.518 | −0.238 | 0.006 | 0.027 | 0.059 | 0.099 |
| (−0.214, −0.25, 0.25) | −0.776 | −0.554 | −0.543 | −0.378 | −0.183 | −0.069 | −0.006 | 0.274 |
| (0.357, −0.125, 0.25) | −0.375 | −0.279 | −0.129 | 0.140 | 0.388 | 0.474 | 0.519 | 0.549 |
| (0.429, 0, 0.5) | −0.258 | 0.006 | 0.081 | 0.303 | 0.410 | 0.453 | 0.482 | 0.493 |
| (−0.357, 0.125, 0.5) | −0.325 | −0.258 | −0.207 | 0.229 | 0.370 | 0.490 | 0.508 | 0.529 |
| (0.5, 0.375, 0.5) | −0.049 | −0.006 | 0.022 | 0.079 | 0.142 | 0.314 | 0.334 | 0.374 |
| (0.286, 0, 0) | −0.630 | −0.476 | −0.253 | −0.007 | 0.242 | 0.274 | 0.304 | 0.450 |
| (−0.357, 0.125, 0.25) | −0.388 | −0.281 | −0.114 | 0.123 | 0.392 | 0.484 | 0.526 | 0.557 |
| (0, 0.25, 0.5) | −1.070 | −0.840 | −0.672 | −0.517 | −0.375 | −0.209 | −0.065 | −0.007 |
| (0.429, 0.5, 0.5) | −0.207 | −0.084 | −0.039 | 0.011 | 0.239 | 0.290 | 0.320 | 0.336 |
| (0, 0, 0) | −0.982 | −0.965 | −0.580 | −0.255 | −0.032 | −0.024 | −0.019 | 0.008 |
| (0, 0, 0.25) | −0.991 | −0.933 | −0.633 | −0.258 | −0.027 | −0.020 | −0.010 | 0.008 |
| (0.5, 0.375, 0.25) | −0.047 | −0.008 | 0.012 | 0.092 | 0.158 | 0.269 | 0.324 | 0.376 |
| (0.071, 0.125, 0.5) | −1.049 | −0.856 | −0.511 | −0.350 | −0.219 | −0.156 | −0.133 | 0.008 |
| (0.5, 0.125, 0.5) | −0.008 | 0.025 | 0.067 | 0.219 | 0.318 | 0.367 | 0.412 | 0.434 |
| (0.5, 0.25, 0.5) | −0.038 | 0.008 | 0.069 | 0.130 | 0.296 | 0.315 | 0.335 | 0.388 |
| (0.071, 0.125, 0.25) | −1.038 | −0.864 | −0.524 | −0.352 | −0.244 | −0.194 | −0.073 | −0.009 |
| (0.429, 0.375, 0.25) | −0.140 | −0.088 | −0.028 | 0.026 | 0.187 | 0.233 | 0.323 | 0.336 |
| (−0.286, −0.25, 0.25) | −0.527 | −0.480 | −0.387 | −0.223 | −0.009 | 0.079 | 0.129 | 0.424 |
| (−0.071, 0.125, 0) | −1.050 | −0.848 | −0.570 | −0.266 | −0.159 | −0.110 | −0.070 | −0.010 |
| (0.5, 0.25, 0) | −0.010 | 0.018 | 0.037 | 0.183 | 0.254 | 0.309 | 0.337 | 0.391 |
| (−0.286, −0.125, 0.25) | −0.621 | −0.551 | −0.182 | −0.078 | 0.041 | 0.207 | 0.270 | 0.337 |
| (0.286, 0.25, 0) | −0.586 | −0.412 | −0.380 | −0.196 | 0.012 | 0.076 | 0.195 | 0.376 |
| (0.214, 0.125, 0.25) | −0.770 | −0.630 | −0.460 | −0.198 | −0.076 | −0.012 | 0.024 | 0.196 |
| (−0.071, 0.125, 0.25) | −1.005 | −0.884 | −0.559 | −0.319 | −0.151 | −0.126 | −0.075 | 0.012 |
| (0.5, −0.25, 0.25) | −0.014 | 0.012 | 0.042 | 0.167 | 0.283 | 0.312 | 0.340 | 0.389 |
| (0.143, 0.375, 0) | −0.969 | −0.877 | −0.786 | −0.527 | −0.293 | −0.201 | 0.013 | 0.046 |
| (−0.214, 0.25, 0.25) | −0.763 | −0.655 | −0.477 | −0.146 | −0.064 | 0.013 | 0.077 | 0.174 |
| (0.5, −0.375, 0.25) | −0.037 | −0.013 | 0.016 | 0.083 | 0.153 | 0.286 | 0.344 | 0.370 |
| (0.357, 0.25, 0.5) | −0.342 | −0.175 | −0.137 | −0.013 | 0.111 | 0.258 | 0.314 | 0.393 |
| (0.286, 0.125, 0) | −0.620 | −0.529 | −0.214 | −0.048 | 0.045 | 0.210 | 0.250 | 0.315 |
| (−0.357, 0.125, 0) | −0.468 | −0.283 | −0.030 | 0.028 | 0.447 | 0.499 | 0.534 | 0.544 |
| (0.357, 0.25, 0.25) | −0.397 | −0.166 | −0.147 | −0.014 | 0.062 | 0.291 | 0.358 | 0.390 |
| (0.286, 0.375, 0.5) | −0.612 | −0.563 | −0.448 | −0.266 | −0.014 | 0.016 | 0.195 | 0.318 |
| (0.214, 0, 0.25) | −0.705 | −0.641 | −0.505 | −0.139 | 0.103 | 0.109 | 0.184 | 0.241 |
| (−0.429, 0.125, 0.5) | −0.306 | −0.028 | 0.015 | 0.306 | 0.382 | 0.410 | 0.455 | 0.547 |
| (0.214, 0.375, 0.5) | −0.789 | −0.749 | −0.604 | −0.421 | −0.181 | −0.111 | 0.015 | 0.198 |
| (−0.214, 0.25, 0) | −0.802 | −0.652 | −0.417 | −0.155 | −0.045 | 0.017 | 0.112 | 0.188 |
| (−0.071, 0.25, 0) | −1.100 | −0.761 | −0.598 | −0.475 | −0.259 | −0.203 | −0.076 | 0.017 |
| (−0.071, 0.25, 0.25) | −1.032 | −0.836 | −0.557 | −0.438 | −0.330 | −0.173 | −0.041 | −0.017 |
| (0.071, −0.375, 0.25) | −1.038 | −0.898 | −0.795 | −0.588 | −0.395 | −0.223 | 0.017 | 0.081 |
| (0.5, −0.125, 0.25) | −0.017 | 0.032 | 0.066 | 0.219 | 0.314 | 0.379 | 0.400 | 0.432 |
| (0.429, 0.125, 0) | −0.132 | −0.018 | 0.172 | 0.300 | 0.332 | 0.354 | 0.370 | 0.389 |
| (−0.071, 0.375, 0) | −1.004 | −0.899 | −0.801 | −0.601 | −0.362 | −0.230 | −0.018 | 0.090 |
| (−0.143, 0.375, 0.25) | −0.847 | −0.732 | −0.712 | −0.460 | −0.282 | −0.142 | −0.018 | 0.035 |
| (−0.214, 0.5, 0.25) | −0.798 | −0.708 | −0.618 | −0.455 | −0.290 | −0.018 | 0.057 | 0.185 |
| (−0.143, 0, 0.25) | −0.876 | −0.766 | −0.530 | −0.249 | −0.019 | 0.027 | 0.054 | 0.096 |
| (0.071, 0.25, 0.25) | −0.991 | −0.828 | −0.703 | −0.483 | −0.339 | −0.201 | −0.043 | 0.019 |
| (0.214, 0.375, 0.25) | −0.841 | −0.743 | −0.609 | −0.478 | −0.280 | −0.019 | 0.032 | 0.186 |
| (−0.071, 0.25, 0.5) | −1.046 | −0.825 | −0.560 | −0.442 | −0.324 | −0.155 | −0.077 | 0.019 |
| (0.5, 0.125, 0.25) | −0.020 | 0.042 | 0.094 | 0.190 | 0.332 | 0.368 | 0.418 | 0.450 |
| (−0.429, −0.125, 0.25) | −0.121 | −0.020 | 0.161 | 0.298 | 0.340 | 0.353 | 0.384 | 0.387 |
| (−0.357, 0.375, 0.5) | −0.404 | −0.247 | −0.158 | 0.027 | 0.225 | 0.262 | 0.315 | 0.347 |
| (−0.357, 0.375, 0) | −0.407 | −0.352 | −0.042 | 0.066 | 0.142 | 0.195 | 0.422 | 0.454 |
| (0.286, 0, 0.25) | −0.557 | −0.471 | −0.350 | 0.021 | 0.219 | 0.226 | 0.333 | 0.404 |
| (0.071, 0.5, 0.25) | −1.080 | −1.000 | −0.976 | −0.630 | −0.402 | −0.248 | −0.021 | 0.081 |
| (0.429, 0.5, 0.25) | −0.186 | −0.124 | −0.067 | 0.068 | 0.169 | 0.234 | 0.360 | 0.408 |
| (0.357, 0.5, 0.5) | −0.412 | −0.256 | −0.192 | −0.055 | 0.131 | 0.268 | 0.290 | 0.396 |
| (0.5, 0.125, 0) | −0.023 | 0.043 | 0.095 | 0.193 | 0.331 | 0.380 | 0.413 | 0.436 |
| (−0.357, 0.25, 0) | −0.454 | −0.321 | −0.035 | 0.071 | 0.326 | 0.351 | 0.470 | 0.543 |
| (0.286, 0.25, 0.5) | −0.597 | −0.396 | −0.371 | −0.174 | −0.023 | 0.116 | 0.229 | 0.327 |
| (0.429, 0.375, 0) | −0.130 | −0.090 | −0.035 | 0.045 | 0.165 | 0.232 | 0.297 | 0.369 |
| (0.5, 0, 0.25) | −0.024 | 0.052 | 0.083 | 0.216 | 0.338 | 0.392 | 0.432 | 0.461 |
| (−0.286, 0.125, 0.5) | −0.512 | −0.495 | −0.307 | 0.024 | 0.268 | 0.430 | 0.464 | 0.476 |
| (0.429, 0.375, 0.5) | −0.129 | −0.095 | −0.069 | 0.056 | 0.164 | 0.250 | 0.280 | 0.325 |
| (0.214, 0.5, 0.5) | −0.794 | −0.710 | −0.599 | −0.429 | −0.209 | −0.079 | 0.024 | 0.192 |
| (0, 0.25, 0) | −1.111 | −0.782 | −0.674 | −0.569 | −0.310 | −0.261 | −0.083 | 0.025 |
| (−0.286, 0.375, 0) | −0.643 | −0.523 | −0.250 | −0.135 | −0.025 | 0.181 | 0.265 | 0.292 |
| (0.429, 0, 0.25) | −0.249 | −0.025 | 0.124 | 0.301 | 0.373 | 0.452 | 0.491 | 0.524 |
| (0, 0.125, 0.5) | −1.077 | −0.886 | −0.568 | −0.311 | −0.222 | −0.178 | −0.161 | −0.025 |
| (0.143, 0.5, 0) | −0.966 | −0.913 | −0.795 | −0.534 | −0.294 | −0.211 | 0.026 | 0.039 |
| (0.214, 0, 0.5) | −0.711 | −0.635 | −0.510 | −0.149 | 0.094 | 0.113 | 0.181 | 0.237 |
| (−0.143, 0.25, 0) | −1.009 | −0.693 | −0.509 | −0.314 | −0.209 | −0.102 | −0.086 | 0.027 |
| (0.214, −0.25, 0.25) | −0.804 | −0.661 | −0.398 | −0.157 | −0.061 | 0.027 | 0.131 | 0.185 |
| (0.286, −0.125, 0.25) | −0.599 | −0.423 | −0.285 | −0.027 | 0.268 | 0.422 | 0.461 | 0.477 |
| (0.071, 0.25, 0) | −1.059 | −0.746 | −0.696 | −0.569 | −0.287 | −0.239 | −0.028 | 0.052 |
| (−0.071, 0.125, 0.5) | −1.011 | −0.875 | −0.560 | −0.248 | −0.166 | −0.134 | −0.096 | 0.028 |
| (−0.429, 0.25, 0.5) | −0.307 | −0.063 | −0.028 | 0.232 | 0.344 | 0.391 | 0.433 | 0.517 |
| (0.429, 0.25, 0) | −0.072 | 0.029 | 0.049 | 0.120 | 0.204 | 0.260 | 0.314 | 0.355 |
| (−0.286, 0.125, 0.25) | −0.597 | −0.419 | −0.309 | −0.029 | 0.271 | 0.428 | 0.460 | 0.472 |
| (−0.357, 0.375, 0.25) | −0.403 | −0.266 | −0.137 | 0.043 | 0.218 | 0.229 | 0.343 | 0.367 |
| (0.214, −0.375, 0.25) | −0.810 | −0.575 | −0.497 | −0.336 | −0.199 | −0.038 | 0.029 | 0.256 |
| (0.429, −0.375, 0.25) | −0.248 | −0.158 | 0.029 | 0.158 | 0.241 | 0.320 | 0.414 | 0.463 |
| (−0.214, 0.125, 0.5) | −0.716 | −0.602 | −0.524 | −0.151 | 0.120 | 0.228 | 0.269 | 0.298 |
| (0.357, 0.25, 0) | −0.320 | −0.180 | −0.152 | −0.030 | 0.122 | 0.261 | 0.279 | 0.363 |
| (0.429, 0.25, 0.25) | −0.106 | 0.031 | 0.050 | 0.142 | 0.228 | 0.260 | 0.287 | 0.320 |
| (−0.429, −0.375, 0.25) | −0.124 | −0.097 | −0.074 | 0.073 | 0.153 | 0.210 | 0.296 | 0.334 |

For the density VASP printed:

```
       N       E                     dE             d eps       ncg     rms          rms(c)
DAV:   1    -0.144742962120E+04   -0.14474E+04   -0.75926E+00 10665   0.795E+00    0.117E+01
DAV:   2    -0.144710388865E+04    0.32573E+00   -0.34040E+00 14205   0.305E+00    0.244E+00
DAV:   3    -0.144713188376E+04   -0.27995E-01   -0.16351E-01 12765   0.934E-01    0.213E+00
DAV:   4    -0.144713431023E+04   -0.24265E-02   -0.22819E-02 13290   0.412E-01    0.127E+00
DAV:   5    -0.144713868410E+04   -0.43739E-02   -0.18695E-02 11340   0.271E-01    0.223E-01
DAV:   6    -0.144713985881E+04   -0.11747E-02   -0.36285E-03 11925   0.146E-01    0.153E-01
DAV:   7    -0.144714024915E+04   -0.39033E-03   -0.58435E-04 11010   0.679E-02    0.969E-02
DAV:   8    -0.144714059853E+04   -0.34939E-03   -0.48049E-04  9150   0.562E-02    0.531E-02
DAV:   9    -0.144714069959E+04   -0.10106E-03   -0.17370E-04  8280   0.369E-02    0.241E-02
DAV:  10    -0.144714073613E+04   -0.36543E-04   -0.54656E-05  6705   0.301E-02    0.164E-02
DAV:  11    -0.144714075652E+04   -0.20389E-04   -0.64893E-05  6630   0.296E-02    0.993E-03
DAV:  12    -0.144714076308E+04   -0.65546E-05   -0.27579E-05  5880   0.260E-02    0.579E-03
DAV:  13    -0.144714076541E+04   -0.23338E-05   -0.13924E-05  5880   0.198E-02
   1 F= -.14471408E+04 E0= -.14470707E+04  d E =-.140097E+00
```

### The Fermi surface

Counting the electrons on the fine mesh at 300 K puts the Fermi level −1 meV from VASP's. The sheets are:

| Band | Share of the zone filled | States per eV and cell | Speed (10⁶ m/s) | Width (eV) |
| --- | --- | --- | --- | --- |
| 123 | 0.998 | 0.162 | 0.22 | 1.50 |
| 124 | 0.994 | 0.410 | 0.22 | 1.31 |
| 125 | 0.981 | 0.991 | 0.25 | 1.17 |
| 126 | 0.929 | 1.94 | 0.27 | 1.12 |
| 127 | 0.831 | 2.21 | 0.38 | 1.16 |
| 128 | 0.749 | 2.20 | 0.33 | 1.11 |
| 129 | 0.668 | 2.16 | 0.36 | 1.04 |
| 130 | 0.562 | 1.79 | 0.42 | 0.97 |
| 131 | 0.491 | 2.08 | 0.41 | 0.92 |
| 132 | 0.403 | 2.19 | 0.37 | 0.82 |
| 133 | 0.309 | 3.86 | 0.31 | 0.72 |
| 134 | 0.073 | 2.78 | 0.19 | 0.64 |
| 135 | 0.010 | 0.655 | 0.14 | 0.62 |
| 136 | 0.002 | 0.152 | 0.15 | 0.65 |

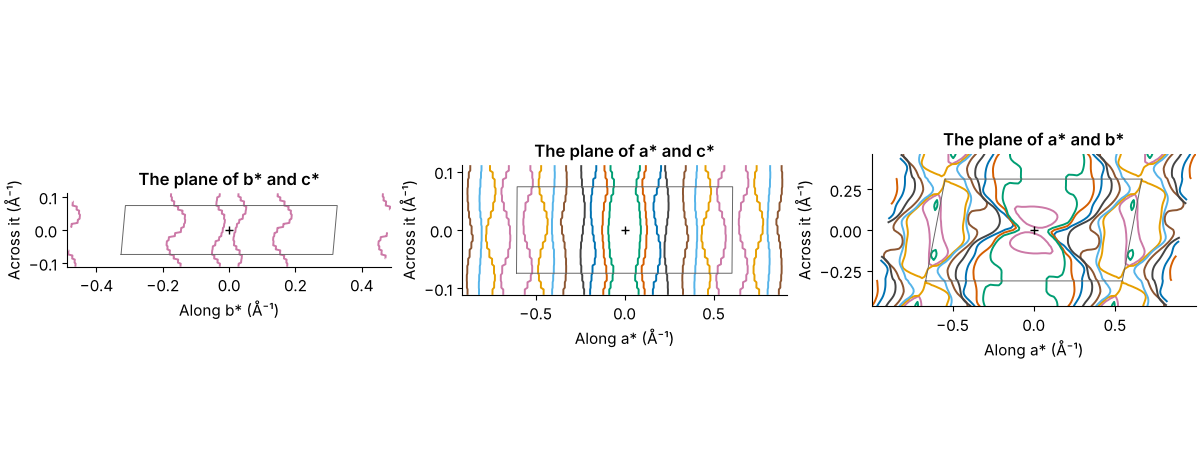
The Fermi surface of Fr5Hg (S6), cut by three planes through Γ, which the cross marks. The grey outline is one cell of the reciprocal lattice, whose a*, b* and c* lie along the Cartesian directions (0.98, 0.19, 0.02), (0.00, 1.00, 0.09) and (0.00, 0.00, 1.00). A long, thin plane is stretched, so its two axes have different scales. Colours tell neighbouring bands apart, and repeat.

### Conduction

With one time τ between collisions, σ/τ = e² ∑ vv (−∂f/∂E) over a unit volume. At 300 K, in 10¹⁹ S/(m s), it is:

```
    8.864    -0.272     0.007
   -0.272     4.990     0.144
    0.007     0.144     4.345
```

Each principal value gives a plasma energy ħ√(σ/τε₀). With one free path λ instead, σ/λ is the same sum with each term over its speed. In 10¹⁴ S/m² it is:

```
    2.419    -0.045     0.005
   -0.045     1.456     0.025
    0.005     0.025     1.068
```

14 bands cross the Fermi level, with 0.99 states per eV and atom and a root mean square speed of 0.33×10⁶ m/s. The unscreened plasma energies along the principal axes are 1.5, 1.6 and 2.1 eV. The product of the resistivity and the free path is 61×10⁻¹⁶ Ω m², the inverse of the mean σ/λ, which is for grains side by side.

| T (K) | Fermi level (meV) | States per eV and atom | σ/τ (S/(m s)) | σ/τ on the coarser mesh | S (μV/K) | S on the coarser mesh |
| --- | --- | --- | --- | --- | --- | --- |
| 300 | −1 | 0.985 | 6.07×10¹⁹ | 3.94×10¹⁹ | +14.7 | +5.8 |
| 600 | −3 | 0.972 | 6.25×10¹⁹ | 3.99×10¹⁹ | +14.8 | +9.3 |
| 900 | −7 | 0.951 | 6.32×10¹⁹ | 4.03×10¹⁹ | +13.9 | +13.1 |

### Limits

Two bands touch within 0.1 eV of the Fermi level. The Fourier series rounds that crossing, which tends to make the density of states too high and the speeds too low. Spin–orbit coupling, which is strong on Hg and Fr, may split bands and reshape the sheets. A mesh twice as coarse, on the same density, changes the mean σ/τ by 35%, and a Fourier series smooths the places where bands cross. Spin–orbit coupling is left out. The time between collisions wasn't calculated, since that needs the coupling to phonons, so no resistivity is predicted. One time for all carriers often gives a metal's Seebeck coefficient the wrong sign.

## Electron–phonon coupling and superconductivity of Fr5Hg in polymorph S6

Structure: S22 (P1), 24 atoms

Phonons scatter a metal's electrons between states at the Fermi level, and the strength λ of that scattering sets their extra mass and whether they pair. It is λ = N Σ ⟨|∂H/∂q|²⟩/ω², summed over the modes of a supercell, where N is its density of states for one spin, q is a mode's mass-weighted amplitude, and the mean is over pairs of states at the Fermi level.

The modes are sorted by frequency into groups. A group's modes are displaced together, each by A/ω with a random sign, so that the mean square change ΔH of the Hamiltonian is A² times the group's sum, apart from cross terms that average out over patterns of signs. A is set so that no atom moves by more than 0.04 Å. VASP calculates each arrangement forward and reversed. Its Hamiltonian is rebuilt among the states at rest within 2 eV of the Fermi level, from its levels and the overlaps of the smooth orbitals, and ΔH is half the difference of the two.

Gaussians stand for the Fermi surface, and their width is their standard deviation. S is the weighted sum of |ΔH|² over pairs of different states, and P their weight. Pairs that lie too close in wave vector for the supercell to tell apart have the rest of the weight, n² − P, where n is the mesh's own density of states. They take D, the variance of the states' own shifts. So the mean square is [S + (n² − P) D]/n², or S/P where P exceeds n².

The modes are those of the learned potential PET-MAD. The same runs correct their stiffness: r is DFT's restoring work on a group, −Σ F·u over the atoms' forces and displacements, over the potential's, which is A² for each mode. A group's coupling is then λ = N × mean square/(A² r), and its frequency is the potential's times √r.

### The density of states

The electron density of the primitive cell of 24 atoms was converged on a mesh of 5×3×1, in r²SCAN+rVV10:

```
ENCUT = 500
EDIFF = 2.4e-06
NBANDS = 152
ISMEAR = 0
SIGMA = 0.15
METAGGA = R2SCAN
LUSE_VDW = True
BPARAM = 11.95
CPARAM = 0.0093
ISYM = -1
```

```
       N       E                     dE             d eps       ncg     rms          rms(c)
DAV:   1    -0.143602687260E+04   -0.14360E+04   -0.11739E+01  3165   0.837E+00    0.187E+01
DAV:   2    -0.143504671955E+04    0.98015E+00   -0.66895E+00  3945   0.382E+00    0.589E+00
DAV:   3    -0.143508005330E+04   -0.33334E-01   -0.27404E-01  3645   0.132E+00    0.392E+00
DAV:   4    -0.143507354306E+04    0.65102E-02   -0.70113E-02  4185   0.596E-01    0.230E+00
DAV:   5    -0.143507558133E+04   -0.20383E-02   -0.48536E-02  3540   0.404E-01    0.484E-01
DAV:   6    -0.143507804174E+04   -0.24604E-02   -0.10148E-02  3675   0.219E-01    0.223E-01
DAV:   7    -0.143507849812E+04   -0.45638E-03   -0.12004E-03  4725   0.942E-02    0.156E-01
DAV:   8    -0.143507880361E+04   -0.30550E-03   -0.41556E-04  2940   0.512E-02    0.844E-02
DAV:   9    -0.143507894662E+04   -0.14301E-03   -0.23731E-04  3150   0.372E-02    0.463E-02
DAV:  10    -0.143507898800E+04   -0.41374E-04   -0.63068E-05  3375   0.205E-02    0.387E-02
DAV:  11    -0.143507900774E+04   -0.19746E-04   -0.42345E-05  2700   0.161E-02    0.940E-03
DAV:  12    -0.143507901228E+04   -0.45392E-05   -0.95504E-06  2565   0.851E-03    0.935E-03
DAV:  13    -0.143507901291E+04   -0.62949E-06   -0.10434E-06  1695   0.481E-03
   1 F= -.14350790E+04 E0= -.14349549E+04  d E =-.248238E+00
 E-fermi :   1.2639
```

With that density and the kinetic-energy density held, the levels were found again on a mesh of 10×5×2, where the electrons fill them to 1.2619 eV. That mesh gives:

| Gaussians' width (eV) | States per eV, spin and cell at the Fermi level |
| --- | --- |
| 0.05 | 10.6188 |
| 0.1 | 11.1209 |
| 0.15 | 11.1867 |
| 0.2 | 11.1309 |
| 0.3 | 10.9309 |

With Gaussians of 0.1 eV, from −1 to +1 eV about the Fermi level in steps of 0.05 eV, it is:

```
4.334 4.696 5.106 5.462 5.693 5.834 6.013 6.357 6.889 7.510 8.075 8.484 8.738 8.925 9.139 9.403 9.682 9.958 10.257 10.632 11.121 11.694 12.229 12.593 12.746 12.724 12.569 12.331 12.096 11.954 11.951 12.110 12.437 12.929 13.599 14.474 15.539 16.726 17.971 19.279 20.683
```

λ and the Sommerfeld coefficient take the density of states at 0.1 eV, 0.927 per eV and atom, the narrowest width that agrees within a tenth with the 0.985 of the carriers' calculation, which interpolates the bands and smears them as at 300 K. Their difference is taken as its error, which that choice keeps under a tenth.

### The main supercell, of 24 atoms

Its vectors are 5.28, 10.06 and 42.62 Å long. The potential's phonons, in THz, are:

```
2.09i 0.91i 0.90i 0.84i 0.74i 0.68i 0.67i 0.49i 0.45i 0.37i 0.34i 0.31i 0.24i 0.14i 0.08 0.09
0.14 0.17 0.22 0.24 0.27 0.29 0.30 0.34 0.36 0.38 0.40 0.42 0.43 0.45 0.48 0.49
0.53 0.56 0.59 0.62 0.65 0.69 0.73 0.74 0.82 0.84 0.86 0.89 0.90 0.93 0.95 1.00
1.01 1.08 1.08 1.14 1.15 1.17 1.18 1.21 1.23 1.30 1.31 1.33 1.39 1.42 1.46 1.48
1.63 1.68 1.70 1.93 2.12
```

| Group | Modes | From (THz) | To (THz) | Geometric mean (THz) | Share on Hg | Share on Fr |
| --- | --- | --- | --- | --- | --- | --- |
| 1 | 9 | 0.27 | 0.43 | 0.35 | 0.06 | 0.94 |
| 2 | 8 | 0.45 | 0.65 | 0.54 | 0.05 | 0.95 |
| 3 | 10 | 0.69 | 0.95 | 0.83 | 0.20 | 0.80 |
| 4 | 13 | 1.00 | 1.33 | 1.16 | 0.46 | 0.54 |
| 5 | 9 | 1.39 | 2.12 | 1.63 | 0.21 | 0.79 |

At rest, on a 5×3×1 mesh of 8 distinct wave vectors, VASP gave the lines below. Each batch of displaced runs had its own run at rest, so n and P can differ in their last digits from those shown.

```
       N       E                     dE             d eps       ncg     rms          rms(c)
DAV:   1    -0.143602687252E+04   -0.14360E+04   -0.11739E+01  3165   0.837E+00    0.187E+01
DAV:   2    -0.143504671952E+04    0.98015E+00   -0.66896E+00  3945   0.382E+00    0.589E+00
DAV:   3    -0.143508005328E+04   -0.33334E-01   -0.27404E-01  3645   0.132E+00    0.392E+00
DAV:   4    -0.143507354303E+04    0.65102E-02   -0.70113E-02  4185   0.596E-01    0.230E+00
DAV:   5    -0.143507558130E+04   -0.20383E-02   -0.48536E-02  3540   0.404E-01    0.484E-01
DAV:   6    -0.143507804171E+04   -0.24604E-02   -0.10148E-02  3675   0.219E-01    0.223E-01
DAV:   7    -0.143507849809E+04   -0.45638E-03   -0.12004E-03  4725   0.942E-02    0.156E-01
DAV:   8    -0.143507880359E+04   -0.30550E-03   -0.41555E-04  2940   0.512E-02    0.844E-02
DAV:   9    -0.143507894659E+04   -0.14301E-03   -0.23730E-04  3150   0.372E-02    0.463E-02
DAV:  10    -0.143507898797E+04   -0.41374E-04   -0.63059E-05  3375   0.205E-02    0.387E-02
DAV:  11    -0.143507900771E+04   -0.19744E-04   -0.42337E-05  2700   0.161E-02    0.940E-03
DAV:  12    -0.143507901225E+04   -0.45404E-05   -0.95421E-06  2565   0.851E-03    0.935E-03
DAV:  13    -0.143507901288E+04   -0.62866E-06   -0.10351E-06  1695   0.481E-03
   1 F= -.14350790E+04 E0= -.14349549E+04  d E =-.248238E+00
 E-fermi :   1.2639
```

The root mean square force is 0.014 eV/Å. The levels within 0.45 eV of the Fermi level, measured from it, are:

```
Γ: −0.258 −0.121 −0.028 −0.022 −0.016 0.013 0.039 0.041 0.053 0.110 0.441
(0, 0.333, 0): −0.372 −0.263 −0.043 0.042 0.148 0.315 0.424 0.450
(0.2, −0.333, 0): −0.437 −0.412 −0.332 −0.254 −0.183 −0.038 0.039 0.171 0.247 0.380
(0.2, 0, 0): −0.410 −0.169 0.005 0.080 0.099 0.134 0.232 0.251 0.311 0.431
(0.2, 0.333, 0): −0.419 −0.375 −0.239 −0.118 0.010 0.183 0.279
(0.4, −0.333, 0): −0.337 −0.295 −0.278 0.052 0.089 0.099 0.200 0.262 0.268
(0.4, 0, 0): −0.316 −0.280 −0.223 0.118 0.159 0.236 0.296
(0.4, 0.333, 0): −0.355 −0.302 −0.208 −0.190 −0.142 −0.093 −0.052 0.017 0.087 0.161 0.244 0.302 0.367 0.445
```

With Gaussians of 0.15 eV this mesh has n = 10.8760 states per eV and spin, and its pairs of different states have the weight P = 117.8242 per eV².

As an example of the elements, these are the sizes in meV of pattern 1's ΔH among the levels nearest the Fermi level at Γ, which lie at −0.028, −0.022, −0.016, 0.013, 0.039 and 0.041 eV:

```
Group 1
   0.02    0.20    0.59    0.07    0.43    0.23
   0.20    1.56    0.64    1.66    0.82    0.35
   0.59    0.64    1.45    0.03    1.69    0.30
   0.07    1.66    0.03    1.38    3.17    0.61
   0.43    0.82    1.69    3.17    2.92    0.05
   0.23    0.35    0.30    0.61    0.05    0.66
Group 2
   0.20    0.48    0.41    0.37    0.03    0.20
   0.48    0.50    0.06    0.18    0.05    0.06
   0.41    0.06    0.30    0.10    0.15    0.49
   0.37    0.18    0.10    0.10    0.44    0.58
   0.03    0.05    0.15    0.44    0.25    0.25
   0.20    0.06    0.49    0.58    0.25    0.40
Group 3
   0.90    0.57    0.47    0.60    0.45    0.07
   0.57    0.71    0.40    0.56    0.39    0.10
   0.47    0.40    0.55    0.15    0.01    0.02
   0.60    0.56    0.15    0.10    0.13    0.68
   0.45    0.39    0.01    0.13    0.10    0.04
   0.07    0.10    0.02    0.68    0.04    0.75
Group 4
   0.95    0.25    0.40    0.49    0.35    0.49
   0.25    0.25    0.27    0.28    0.83    0.02
   0.40    0.27    0.50    0.42    0.50    0.14
   0.49    0.28    0.42    0.45    0.63    0.40
   0.35    0.83    0.50    0.63    0.75    0.79
   0.49    0.02    0.14    0.40    0.79    0.60
Group 5
   0.09    0.70    0.03    0.12    0.32    0.94
   0.70    0.71    0.07    0.46    0.20    0.05
   0.03    0.07    0.35    0.14    0.79    0.10
   0.12    0.46    0.14    0.00    1.33    1.49
   0.32    0.20    0.79    1.33    0.66    0.69
   0.94    0.05    0.10    1.49    0.69    1.53
```

Pattern 1. VASP's last line for each group, forward and then reversed:

```
   1 F= -.14350782E+04 E0= -.14349541E+04  d E =-.248133E+00
   1 F= -.14350786E+04 E0= -.14349545E+04  d E =-.248269E+00
   1 F= -.14350771E+04 E0= -.14349529E+04  d E =-.248329E+00
   1 F= -.14350782E+04 E0= -.14349541E+04  d E =-.248151E+00
   1 F= -.14350764E+04 E0= -.14349522E+04  d E =-.248258E+00
   1 F= -.14350779E+04 E0= -.14349538E+04  d E =-.248251E+00
   1 F= -.14350791E+04 E0= -.14349548E+04  d E =-.248599E+00
   1 F= -.14350704E+04 E0= -.14349465E+04  d E =-.247898E+00
   1 F= -.14350714E+04 E0= -.14349468E+04  d E =-.249146E+00
   1 F= -.14350718E+04 E0= -.14349482E+04  d E =-.247273E+00
```

| Group | A² (meV) | DFT's work (meV) | S (meV²/eV²) | D (meV²) | Mean square (meV²) | Its λ |
| --- | --- | --- | --- | --- | --- | --- |
| 1 | 0.0868 | 1.69 | 68.080 | 0.373 | 0.577 | 0.0354 |
| 2 | 0.2929 | 2.98 | 90.852 | 0.668 | 0.771 | 0.0212 |
| 3 | 0.3574 | 3.85 | 65.531 | 1.048 | 0.558 | 0.0151 |
| 4 | 0.6961 | 9.08 | 189.666 | 0.740 | 1.606 | 0.0252 |
| 5 | 2.5490 | 15.01 | 350.040 | 7.266 | 2.988 | 0.0220 |

Pattern 2. VASP's last line for each group, forward and then reversed:

```
   1 F= -.14350778E+04 E0= -.14349537E+04  d E =-.248356E+00
   1 F= -.14350779E+04 E0= -.14349538E+04  d E =-.248084E+00
   1 F= -.14350782E+04 E0= -.14349541E+04  d E =-.248042E+00
   1 F= -.14350775E+04 E0= -.14349533E+04  d E =-.248436E+00
   1 F= -.14350760E+04 E0= -.14349519E+04  d E =-.248158E+00
   1 F= -.14350785E+04 E0= -.14349544E+04  d E =-.248341E+00
   1 F= -.14350745E+04 E0= -.14349501E+04  d E =-.248807E+00
   1 F= -.14350724E+04 E0= -.14349485E+04  d E =-.247766E+00
   1 F= -.14350753E+04 E0= -.14349514E+04  d E =-.247652E+00
   1 F= -.14350729E+04 E0= -.14349484E+04  d E =-.248946E+00
```

| Group | A² (meV) | DFT's work (meV) | S (meV²/eV²) | D (meV²) | Mean square (meV²) | Its λ |
| --- | --- | --- | --- | --- | --- | --- |
| 1 | 0.1522 | 2.58 | 90.082 | 0.568 | 0.764 | 0.0267 |
| 2 | 0.2390 | 2.58 | 59.007 | 0.563 | 0.501 | 0.0169 |
| 3 | 0.3115 | 3.52 | 60.831 | 0.600 | 0.517 | 0.0160 |
| 4 | 0.7672 | 11.46 | 124.368 | 2.219 | 1.060 | 0.0151 |
| 5 | 1.8967 | 9.84 | 143.999 | 2.044 | 1.225 | 0.0121 |

Pattern 3. VASP's last line for each group, forward and then reversed:

```
   1 F= -.14350776E+04 E0= -.14349536E+04  d E =-.247930E+00
   1 F= -.14350777E+04 E0= -.14349535E+04  d E =-.248480E+00
   1 F= -.14350777E+04 E0= -.14349535E+04  d E =-.248278E+00
   1 F= -.14350770E+04 E0= -.14349529E+04  d E =-.248187E+00
   1 F= -.14350765E+04 E0= -.14349524E+04  d E =-.248248E+00
   1 F= -.14350768E+04 E0= -.14349527E+04  d E =-.248212E+00
   1 F= -.14350731E+04 E0= -.14349490E+04  d E =-.248190E+00
   1 F= -.14350759E+04 E0= -.14349517E+04  d E =-.248283E+00
   1 F= -.14350773E+04 E0= -.14349533E+04  d E =-.248062E+00
   1 F= -.14350726E+04 E0= -.14349484E+04  d E =-.248463E+00
```

| Group | A² (meV) | DFT's work (meV) | S (meV²/eV²) | D (meV²) | Mean square (meV²) | Its λ |
| --- | --- | --- | --- | --- | --- | --- |
| 1 | 0.1528 | 3.04 | 95.604 | 1.218 | 0.813 | 0.0284 |
| 2 | 0.3103 | 3.79 | 64.745 | 0.746 | 0.550 | 0.0143 |
| 3 | 0.4085 | 5.08 | 107.605 | 0.685 | 0.912 | 0.0216 |
| 4 | 0.7595 | 8.89 | 180.550 | 2.181 | 1.535 | 0.0221 |
| 5 | 1.6784 | 8.28 | 116.254 | 1.940 | 0.990 | 0.0111 |

Here N = 1 × 11.1209 = 11.1209 per eV, which is kept at every width. Averaged over the patterns:

| Group | r | Frequency times √r (THz) | λ at 0.05 eV | λ at 0.1 eV | λ at 0.15 eV | λ at 0.2 eV | λ at 0.3 eV |
| --- | --- | --- | --- | --- | --- | --- | --- |
| 1 | 2.087 | 0.51 | 0.0705 | 0.0438 | 0.0302 | 0.0245 | 0.0219 |
| 2 | 1.381 | 0.64 | 0.0130 | 0.0160 | 0.0175 | 0.0183 | 0.0194 |
| 3 | 1.149 | 0.89 | 0.0089 | 0.0141 | 0.0176 | 0.0199 | 0.0228 |
| 4 | 1.018 | 1.17 | 0.0078 | 0.0139 | 0.0208 | 0.0255 | 0.0293 |
| 5 | 0.593 | 1.26 | 0.0070 | 0.0112 | 0.0151 | 0.0181 | 0.0208 |
| Sum |  |  | 0.1071 | 0.0990 | 0.1011 | 0.1063 | 0.1141 |

### The coupling and the temperature

| Gaussians' width (eV) | States per eV and atom at the Fermi level | λ in 24 atoms, at a fixed density of states |
| --- | --- | --- |
| 0.05 | 0.8849 | 0.107 |
| 0.1 | 0.9267 | 0.099 |
| 0.15 | 0.9322 | 0.101 |
| 0.2 | 0.9276 | 0.106 |
| 0.3 | 0.9109 | 0.114 |

The main supercell's patterns give 0.119, 0.087 and 0.097 at 0.15 eV, and their mean is λ = 0.101. Each group's standard deviation over the patterns, as a share of its mean, is 0.15, 0.20, 0.20, 0.25 and 0.40. Times its part of λ and over √3, these give 0.0027, 0.0020, 0.0020, 0.0030 and 0.0035, which in quadrature are the sampling error. The other errors are the average's largest change over the widths at which its mesh keeps half its density of states, and the density of states' error, given above:

| Sampling | Difference from the smaller cell, its sampling included | Gaussians' width in the average | In the density of states | In quadrature |
| --- | --- | --- | --- | --- |
| 0.006 | not tested | 0.013 | 0.006 | 0.016 |

At 47.99 K for each THz the groups' frequencies are 24, 31, 43, 56 and 60 K. Weighted by their parts of λ, their logarithmic mean is ω_log = 38 K and their root mean square is ω₂ = 43 K.

Allen and Dynes's formula is Tc = f₁ f₂ (ω_log/1.2) exp[−1.04 (1 + λ)/(λ − μ* (1 + 0.62 λ))], with f₁ = [1 + (λ/(2.46 (1 + 3.8 μ*)))^(3/2)]^(1/3) and f₂ = 1 + (ω₂/ω_log − 1) λ²/(λ² + (1.82 (1 + 6.3 μ*) ω₂/ω_log)²). It is zero where the denominator isn't positive. For μ* = 0.1 the denominator is −0.005, f₁ = 1.002 and f₂ = 1.000. In K, at λ and at the two ends of its bar:

| Coulomb repulsion μ*, a setting | At λ = 0.10 | At λ = 0.09 | At λ = 0.12 |
| --- | --- | --- | --- |
| 0 | under 0.01 | under 0.01 | under 0.01 |
| 0.1 | under 0.01 | under 0.01 | under 0.01 |
| 0.13 | under 0.01 | under 0.01 | under 0.01 |
| 0.16 | under 0.01 | under 0.01 | under 0.01 |

The electrons' heat capacity is γT, with γ = (π²k²/3) × 0.9267 per eV and atom × (1 + λ) = 2.405 mJ/K² for a mole of atoms.

The density's relative error, 0.063, moves both factors, and λ's other errors come to 0.014, so γ's bar is 2.184 × √(0.014² + [0.063 × (1 + 2λ)]²) = 0.169 mJ/K².

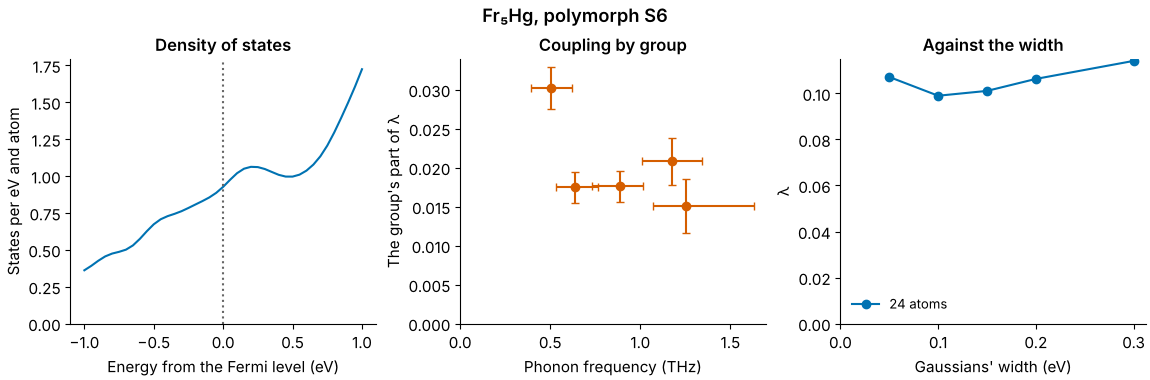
The density of states of both spins, with Gaussians of 0.1 eV (left). Each group of phonons' part of the coupling λ in the main supercell, with its range of frequencies and its sampling error (middle). The whole of λ against the width of the Gaussians that stand for the Fermi surface, at a fixed density of states (right).

### Limits

The supercell is the primitive cell, so only the phonons at Γ are sampled, and no acoustic ones. No bar covers that, and it may be the largest error.

The Coulomb repulsion μ* wasn't calculated, so the temperature is given for several settings, and always with the same mean phonon.

Every mode takes its group's mean correction to the stiffness, though the coupling itself softens the modes that couple most. Using the mean therefore tends to underestimate λ, which no bar covers.

The theory is isotropic and harmonic. Spin polarisation, spin fluctuations and spin–orbit coupling are left out, and no bar covers those or the functional's error.

Relaxed in PET-MAD the atoms moved by up to 0.58 Å, so its curvatures were taken at DFT's positions.

Modes that are imaginary or under 0.25 THz in PET-MAD, which need not be so in DFT, are left out: 20 of the supercell's 69.

### Wall time and hardware

Phonons by finite displacements in PET-MAD, supercells of 24 atoms: 34 s of wall time on 16 virtual x86-64 CPUs (AMD EPYC), loading included

